# Simulated properties of CoSn4S2N2O12, polymorph S15

The nominal charges in CoSn4S2N2O12 are Co +2, Sn +4, S +6, N -3 and O -2. A structure search gave the polymorphs and their orderings their names. “The learned potential” is the interatomic potential of that search. Our DFT code, like VASP, is a plane-wave DFT code. r²SCAN+EpsX is a hybrid whose share of exact exchange is set by the crystal's calculated ε∞. These logs supplement a report on the compound, whose other calculations supply the inputs that aren't derived here.

S15, an ordered state, as relaxed in r²SCAN+rVV10 with no U, in fractional coordinates:
P1; a 4.684, b 6.416, c 20.113, α 98.8, β 93.7, γ 90.0
Co 0.755 0.220 0.625
Co 0.754 0.681 0.624
Sn 0.390 0.620 0.979
Sn 0.855 0.815 0.859
Sn 0.333 0.507 0.742
Sn 0.924 0.922 0.101
Sn 0.394 0.121 0.981
Sn 0.855 0.311 0.859
Sn 0.326 0.003 0.735
Sn 0.925 0.435 0.101
S 0.047 0.950 0.623
S 0.032 0.761 0.276
S 0.239 0.419 0.560
S 0.474 0.225 0.198
N 0.733 0.875 0.471
N 0.802 0.835 0.420
N 0.659 0.294 0.360
N 0.521 0.342 0.402
O 0.699 0.656 0.055
O 0.204 0.892 0.026
O 0.584 0.852 0.936
O 0.630 0.544 0.821
O 0.542 0.726 0.702
O 0.113 0.772 0.779
O 0.421 0.233 0.560
O 0.541 0.248 0.702
O 0.203 0.951 0.289
O 0.629 0.021 0.176
O 0.204 0.393 0.026
O 0.099 0.703 0.151
O 0.584 0.347 0.936
O 0.076 0.584 0.903
O 0.077 0.084 0.903
O 0.629 0.042 0.815
O 0.005 0.395 0.510
O 0.113 0.277 0.779
O 0.420 0.606 0.560
O 0.078 0.454 0.631
O 0.175 0.568 0.286
O 0.628 0.408 0.176
O 0.730 0.157 0.055
O 0.179 0.200 0.145
Co has 3 O at 1.89–2.12 Å; Sn has 5 or 6 O at 2.00–2.18 Å; S has 0 to 4 O at 1.42–1.68 Å; N–N contacts of 1.10 Å.
By those neighbours, the Co polyhedra share corners with one another and form isolated groups; the Sn polyhedra share corners and edges with one another and form sheets; no two S share an anion. All the bonds between cations and anions together form isolated groups and sheets.

A calculation below may use another cell or other axes, or relax the structure again.

## Magnetism of CoSn4S2N2O12, polymorph S15

These runs look for the magnetic ground state. They fix a Hubbard U, try several fillings of the open shells, and go on to compare spin orders where there are any to compare.

Starting structure, polymorph S15, as r²SCAN+rVV10 relaxed it
atoms  volume (Å³ an atom)
42     14.189

Our DFT code, linear response in r²SCAN+U, polymorph S15, in a first state, with U in = Co 4.0 eV, cell repeated 2×1×1
Crystal: 84 atoms, lattice volume = 1191.918 Å³
Co (atom 32 and its equivalents): n₀ = 7.2372, χ₀ = -0.0839 eV⁻¹, χ = -0.0606 eV⁻¹, U = 4.578 eV
Co (atom 33 and its equivalents): n₀ = 7.2372, χ₀ = -0.0840 eV⁻¹, χ = -0.0607 eV⁻¹, U = 4.578 eV

Our DFT code, linear response in r²SCAN+U, polymorph S15, in the lowest state of the search below, with U in = Co 4.58 eV, cell repeated 2×1×1
Crystal: 84 atoms, lattice volume = 1191.918 Å³
Co (atom 32 and its equivalents): n₀ = 7.2240, χ₀ = -0.0766 eV⁻¹, χ = -0.0568 eV⁻¹, U = 4.541 eV
Co (atom 33 and its equivalents): n₀ = 7.2240, χ₀ = -0.0766 eV⁻¹, χ = -0.0568 eV⁻¹, U = 4.541 eV

U by element, polymorph S15. The U used comes from the state before the last search, as the mean over that element's sites, and the last column is how far it moves when recalculated in that search's lowest state
element  U used (eV)  from             change (eV)
Co       4.58         linear response  -0.04

Occupation-matrix control in r²SCAN+U, polymorph S15, Co with 7 electrons: 12 of 12 starts converged (the shell has 10 high-spin fillings), and the lowest 10 are listed
start                            above lowest (eV an ion)  gap (eV)  moments (μB)
↑ z2 xz yz x2-y2 xy, ↓ yz xy     0.0000                    1.46      Co +2.47,+2.47
↑ z2 xz yz x2-y2 xy, ↓ xz xy     0.0000                    1.46      Co +2.47,+2.47
↑ z2 xz yz x2-y2 xy, ↓ xz yz     0.0000                    1.46      Co +2.47,+2.47
↑ z2 xz x2-y2 xy, ↓ z2 x2-y2 xy  0.0000                    1.46      Co +2.47,+2.47
↑ z2 xz yz x2-y2 xy, ↓ z2 x2-y2  0.0001                    1.46      Co +2.47,+2.47
↑ z2 xz yz x2-y2 xy, ↓ x2-y2 xy  0.0001                    1.46      Co +2.47,+2.47
↑ z2 xz yz x2-y2 xy, ↓ z2 xy     0.3069                    1.47      Co +2.48,+2.48
↑ z2 xz yz x2-y2 xy, ↓ z2 yz     0.3945                    1.51      Co +2.49,+2.49
↑ z2 xz yz x2-y2 xy, ↓ yz x2-y2  0.3947                    1.50      Co +2.49,+2.48
↑ z2 yz x2-y2 xy, ↓ z2 x2-y2 xy  0.5078                    1.56      Co +0.95,+2.46

Our DFT code, U-ramping in r²SCAN+U, polymorph S15 (some columns)
ramp step   1: up U = 0.0000 eV  F+E_penalty+E_count = -77374.98549474 eV  (n_scf = 47, accepted)
ramp step   2: up U = 0.2500 eV  F+E_penalty+E_count = -77374.86966518 eV  (n_scf = 16, accepted)
ramp step   3: up U = 0.5000 eV  F+E_penalty+E_count = -77374.75743384 eV  (n_scf = 17, accepted)
ramp step   4: up U = 1.0000 eV  F+E_penalty+E_count = -77374.54275901 eV  (n_scf = 20, accepted)
ramp step   5: up U = 1.5000 eV  F+E_penalty+E_count = -77374.33984617 eV  (n_scf = 20, accepted)
ramp step   6: up U = 2.2500 eV  F+E_penalty+E_count = -77374.05503800 eV  (n_scf = 22, accepted)
ramp step   7: up U = 3.0000 eV  F+E_penalty+E_count = -77373.79122133 eV  (n_scf = 22, accepted)
ramp step   8: up U = 3.7500 eV  F+E_penalty+E_count = -77373.54627806 eV  (n_scf = 23, accepted)
ramp step   9: up U = 4.5000 eV  F+E_penalty+E_count = -77373.31851883 eV  (n_scf = 25, accepted)
ramp step  10: up U = 4.5800 eV  F+E_penalty+E_count = -77373.29517750 eV  (n_scf = 16, accepted)

The routes to the ground state at that U, polymorph S15. Each is named for its start, which the run is free to leave. The fillings tried have the nominal charge's count of electrons, or one within an electron of it. Where none of them beat the state that the search began with, an element's lowest filling is that state's
route                          E (eV)        gap (eV)  moments (μB)
lowest of all                  -77373.32625  1.578     Co +2.46,-2.46
each element's lowest filling  -77373.29514  1.455     Co +2.47,+2.47
Our code's search              -77373.32625  1.578     Co +2.46,-2.46
U-ramping                      -77373.29518  1.458     Co +2.47,+2.47

The state that goes on, after relaxation of the cell and atoms in r²SCAN+U+D4, polymorph S15
state      atoms  volume (Å³ an atom)  space group  E (eV)        gap (eV)  moments (μB)
filling 1  42     14.392               P1           -77376.91913  1.559     Co +2.51,+2.51

The primitive cell to which the supercells and wavevectors below refer, and its spins, polymorph S15
a =   4.6908  -0.0002  -0.0137  (Å; length 4.691)
b =  -0.0008   6.4210  -0.0048  (Å; length 6.421)
c =  -1.3556  -3.0930  20.0749  (Å; length 20.357)
element  fractional position   moment (μB)
Co       0.7404 0.2150 0.6245  +2.51
Co       0.7407 0.6826 0.6246  +2.51

Collinear spin orders in r²SCAN+U, polymorph S15: the lowest 11 of 11, each against parallel spins in its own supercell (rows of the matrix on the primitive cell)
supercell    spins  above parallel (meV a primitive cell)  gap (eV)
101/010/002  uddu   -23.425                                1.64
100/010/001  ud     -22.657                                1.60
101/011/002  uddu   -15.557                                1.59
100/011/002  uddu   -14.778                                1.59
101/011/002  uuud   -11.761                                1.49
101/010/002  uuud   -11.735                                1.56
100/011/002  uuud   -11.376                                1.49
100/010/002  uuud   -11.337                                1.54
101/011/002  uudd   -8.919                                 1.50
100/011/002  uudd   -8.142                                 1.49
101/010/002  uudd   -0.913                                 1.59

The order that is called the lowest from here on, polymorph S15
uddu in 101/010/002

Heisenberg fit, E = −Σ J s·s′ over pairs of unit spins within 13.5 Å, polymorph S15: 11 orders, rms energy 14.152 meV, rms miss of an order that is left out 0.054 meV
pair   distance (Å)  pairs a cell  J (meV)         error (meV)
Co–Co  3.00–3.00     1             -7.303          0.051
Co–Co  3.42–3.42     1             -3.985          0.051
Co–Co  4.69–4.69     2             -0.202          0.004
Co–Co  5.57–5.57     2             -0.009          0.017
Co–Co  5.80–5.81     2             -0.009          0.017
Co–Co  6.42–6.42     2             -0.024          0.034
Co–Co  7.95–7.95     4             -0.004          0.002
Co–Co  9.38–9.38     2             not determined
Co–Co  9.42–9.42     1             not determined
Co–Co  9.84–9.85     3             not determined
Co–Co  9.98–9.99     2             not determined
Co–Co  10.53–10.53   2             not determined
Co–Co  10.90–10.90   2             not determined
Co–Co  11.37–11.37   4             not determined
Co–Co  12.84–12.84   2             not determined
Co–Co  13.30–13.30   2             not determined

Our DFT code, HSE06, polymorph S15, the lowest order, run in supercell 101/010/002
Crystal: 84 atoms, lattice volume = 1208.923 Å³
Magnetization: 0.0000 μB (334.0000 up, 334.0000 down)
Absolute magnetization: 11.7389 μB (∫|ρ↑−ρ↓|, with the PAW one-centre terms)
E sigma→0 (E₀):  -154453.578073 eV

Our DFT code, HSE06, polymorph S15, a rival (ud in 100/010/001), run in supercell 101/010/002
Crystal: 84 atoms, lattice volume = 1208.923 Å³
Magnetization: 0.0000 μB (334.0000 up, 334.0000 down)
Absolute magnetization: 11.6669 μB (∫|ρ↑−ρ↓|, with the PAW one-centre terms)
E sigma→0 (E₀):  -154453.575242 eV

That rival above the lowest order, polymorph S15. It is the closest among the orders that fit one supercell with the lowest, kept their moments before the hybrid and differ from it in the fitted pairs' alignments. The hybrid's difference is rounded to a hundredth of a meV
functional  meV a primitive cell
r²SCAN+U    0.769
HSE06       1.420

Classical Monte Carlo on the fitted couplings, without anisotropy, polymorph S15. Those that aren't determined keep the damped fit's own values. The order parameter m is the root of the spins' share in their strongest wavevector, and the other columns are the largest cell's. χ is from the net moment's mean square with nothing subtracted, so in a cell with a net moment it grows with the cell
T (K)  m, 320 spins  m, 1536 spins  m, 4224 spins  C (k_B a spin)  χ (μB/T a spin)  net moment / saturation  wavevector
0.912  0.767         0.834          0.625          0.89            0.00992          0.001                    0.5 0 0.167
1.21   0.835         0.670          0.620          0.88            0.00937          0.001                    0.5 0 0.167
1.61   0.826         0.641          0.609          0.90            0.0108           0.002                    0.5 0 0.167
2      0.822         0.815          0.631          0.91            0.0112           0.002                    0.5 0 0.167
2.64   0.712         0.616          0.561          1.16            0.0103           0.002                    0.5 0 0.167
3.5    0.702         0.581          0.591          1.00            0.0104           0.002                    0.5 0 0.167
4.64   0.643         0.523          0.448          0.96            0.0105           0.003                    0.5 0 0.167
5.74   0.644         0.432          0.421          1.06            0.0116           0.003                    0.5 0 0.167
7.62   0.581         0.389          0.308          1.16            0.0106           0.003                    0.5 0 0.167
10     0.433         0.289          0.224          1.17            0.0116           0.004                    0.5 0 0.333
12.5   0.374         0.219          0.151          1.17            0.0112           0.005                    0.5 0 0.333
16.6   0.296         0.163          0.107          0.98            0.0132           0.006                    0.455 0 0.667

Peaks in that Monte Carlo, polymorph S15
spins  peak of m's variance (K)  maximum of smoothed C (K)  its height (k_B a spin)
320    6.93                      8.78                       1.24
1536   7.04                      7.62                       1.29
4224   2.65                      9.42                       1.23
peak of m's variance for 8 sets of couplings drawn from the fit's errors, each cooled through half as many temperatures, 320 spins (K): 7.01, 2.66, 4.65, 6.78, 2.24, 6.93, 4.6, 7.96
their standard deviation (K): 2.14
m at the lowest temperature (0.912 K), from the smallest cell to the largest: 0.767, 0.834, 0.625
the largest cell's strongest wavevector at the 17 temperatures below the peak: 0.5 0 0.167 at 12; 0.5 0 0.333 at 4; 0.5 0 0.5 at 1
its highest m there: 0.689, too low to establish an order with one wavevector
m stays large well above the peak of its variance, so that peak may lie below the temperature at which the order is lost

The lowest order after its own relaxation in r²SCAN+U+D4, polymorph S15. A supercell has its own k-mesh, so this energy doesn't compare with the primitive cell's
state         atoms  volume (Å³ an atom)  space group  E (eV)         gap (eV)  moments (μB)
lowest order  84     14.39                P1           -154753.89309  1.623     Co +2.50,-2.50,-2.50,+2.50



Our DFT code, the lowest of the runs with spin–orbit coupling, polymorph S15. Fully relativistic potentials give this energy a zero of its own.
r²SCAN+U gives a shell that isn't half full too little orbital moment, in an f shell by several times, so its orbital and total moments here are unreliable
Magnetization: |M| = 0.0000 μB,  M = (+0.0000, -0.0000, -0.0000) μB
E sigma→0 (E₀):  -154573.750040 eV
--- Hubbard shell moments (per corrected site; Tr N in electrons; μ in μ_B) ---
  shell 0 (Co): Tr N=7.2147  μ_S=(-0.5890, -0.0027, -2.6662)  μ_L=(-0.0199, +0.0045, -0.0947)  μ=(-0.6088, +0.0018, -2.7609)
  shell 1 (Co): Tr N=7.2148  μ_S=(+0.5889, +0.0028, +2.6660)  μ_L=(+0.0199, +0.0047, +0.0947)  μ=(+0.6088, +0.0075, +2.7607)
  shell 2 (Co): Tr N=7.2147  μ_S=(+0.5890, +0.0027, +2.6662)  μ_L=(+0.0199, -0.0045, +0.0947)  μ=(+0.6088, -0.0018, +2.7610)
  shell 3 (Co): Tr N=7.2148  μ_S=(-0.5889, -0.0028, -2.6661)  μ_L=(-0.0199, -0.0047, -0.0947)  μ=(-0.6088, -0.0075, -2.7607)

Our DFT code, high-frequency dielectric tensor by linear response in HSE06, polymorph S15, and the hybrid's share of exact exchange
  3.187   -0.001    0.003
 -0.001    3.429    0.006
  0.003    0.006    2.800
3 / trace = 3 / 9.416 = 0.319
Our DFT code warned that the k-mesh looks too coarse for this response.

On the structure relaxed in r2SCAN+EpsX+D4, polymorph S15 (84 atoms, Cc, 13.98 Å³ an atom). The gaps are between the points of a coarse k-mesh, and so are upper limits
method and order                E (eV)         gap (eV)  net moment (μB)  moments (μB)
r2SCAN+EpsX+D4, lowest order    -154718.50147  3.914     0.0              Co +2.52,-2.52,-2.52,+2.52
r2SCAN+EpsX+D4, parallel spins  -154718.45266  3.913     12.0             Co +2.53,+2.53,+2.53,+2.53
HSE06+D4, lowest order          -154469.48668  2.207     0.0              Co +2.45,-2.44,-2.44,+2.45

The lowest order's own cell after that relaxation, and its moments over 0.3 μB, polymorph S15
a =  -0.0002   6.3461  -0.0205  (Å; length 6.346)
b =  -9.2735  -0.0005  -0.0479  (Å; length 9.274)
c =   3.4577  -3.1062  19.9827  (Å; length 20.516)
element  fractional position   moment (μB)
Co       0.2104 0.4401 0.6236  +2.52
Co       0.6769 0.4392 0.6243  -2.52
Co       0.2116 0.9392 0.6243  -2.52
Co       0.6774 0.9401 0.6236  +2.52

### Limits

An order is the lowest only among the collinear ones that were tried, and on the one state of the open shells that they started from. Any temperature is for classical spins with fitted couplings. For an open f shell that isn't half filled, those leave out the shell's large anisotropy, and the temperature is no prediction.

## Charges and bonding of CoSn4S2N2O12 in polymorph S15

It is one ordered structure, in space group P1.

Bader's analysis divides space at the surfaces across which the electron density has no gradient, so that each nucleus has a basin. The basins were found in the density of all electrons, rebuilt from the projector-augmented waves, with the weights of Yu and Trinkle in critic2. The smooth valence density was then added up in them, since a grid can't resolve the cusps at the nuclei.

The cell has 42 atoms, and these vectors in Å, which fix the axes x, y and z and all fractional coordinates: a₁ = (4.6837, 0.0001, -0.0020); a₂ = (-0.0003, 6.4156, 0.0002); a₃ = (-1.3045, -3.0751, 19.8335). The density is that of r²SCAN+rVV10 in VASP at 600 eV, on a 4×3×1 mesh of k-points, and is tabulated on a grid of 80×108×360 points. A Hubbard U − J of 2.4 eV on the d shell of Co is added, as calculated in VASP for this composition, chosen within the range tried to match HSE06's moment, and the structure is kept as it was relaxed, without a U and with the relaxation's own spins. The spins are in the lowest collinear order that was found for a cell of 42 atoms, with opposed sublattices.

```
       N       E                     dE             d eps       ncg     rms          rms(c)
DAV:   1     0.116820281867E+05    0.11682E+05   -0.69313E+04  9416   0.102E+04
DAV:   2     0.517336194506E+04   -0.65087E+04   -0.54012E+04  6328   0.241E+03
DAV:   3     0.143608041666E+04   -0.37373E+04   -0.34833E+04  7952   0.862E+02
DAV:   4     0.527310554007E+02   -0.13833E+04   -0.12811E+04 11304   0.747E+02
DAV:   5    -0.393616599937E+03   -0.44635E+03   -0.40525E+03 11408   0.597E+02
DAV:   6    -0.567316874036E+03   -0.17370E+03   -0.16256E+03 11632   0.395E+02    0.742E+01
DAV:   7    -0.485957606880E+03    0.81359E+02   -0.56962E+02 11624   0.343E+02    0.494E+01
DAV:   8    -0.485024048104E+03    0.93356E+00   -0.98366E+01 11312   0.181E+02    0.389E+01
DAV:   9    -0.483887524157E+03    0.11365E+01   -0.78135E+01 11608   0.179E+02    0.186E+01
DAV:  10    -0.485693393884E+03   -0.18059E+01   -0.20232E+01 11368   0.485E+01    0.211E+01
DAV:  11    -0.485990848192E+03   -0.29745E+00   -0.19087E+00 11600   0.180E+01    0.290E+01
DAV:  12    -0.484816850200E+03    0.11740E+01   -0.59032E+00 10840   0.494E+01    0.821E+00
DAV:  13    -0.484963567150E+03   -0.14672E+00   -0.15624E+00 11344   0.101E+01    0.571E+00
DAV:  14    -0.484975911423E+03   -0.12344E-01   -0.10484E-01 11480   0.346E+00    0.530E+00
DAV:  15    -0.484986805205E+03   -0.10894E-01   -0.31070E-02 11560   0.422E+00    0.387E+00
DAV:  16    -0.484991708392E+03   -0.49032E-02   -0.40786E-02 11488   0.516E+00    0.247E+00
DAV:  17    -0.484987645852E+03    0.40625E-02   -0.17077E-02 11648   0.242E+00    0.177E+00
DAV:  18    -0.484988327230E+03   -0.68138E-03   -0.51480E-03 11648   0.181E+00    0.111E+00
DAV:  19    -0.484986798451E+03    0.15288E-02   -0.11080E-02 11544   0.313E+00    0.185E-01
DAV:  20    -0.484988010638E+03   -0.12122E-02   -0.10113E-02 11648   0.125E+00    0.213E-01
DAV:  21    -0.484988529630E+03   -0.51899E-03   -0.11488E-03 11552   0.706E-01    0.266E-01
DAV:  22    -0.484989325280E+03   -0.79565E-03   -0.10072E-03  9616   0.971E-01    0.256E-01
DAV:  23    -0.484989822552E+03   -0.49727E-03   -0.17286E-03  9528   0.152E+00    0.268E-01
DAV:  24    -0.484990133726E+03   -0.31117E-03   -0.10624E-03 11552   0.484E-01    0.108E-01
DAV:  25    -0.484990175704E+03   -0.41979E-04   -0.78662E-05  7152   0.153E-01    0.806E-02
DAV:  26    -0.484990296183E+03   -0.12048E-03   -0.60103E-05  5264   0.217E-01    0.423E-02
DAV:  27    -0.484990497437E+03   -0.20125E-03   -0.32731E-04  5888   0.442E-01    0.610E-02
DAV:  28    -0.484990576163E+03   -0.78726E-04   -0.13555E-04  5496   0.257E-01    0.773E-02
DAV:  29    -0.484990621231E+03   -0.45068E-04   -0.11989E-04  5960   0.277E-01    0.879E-02
DAV:  30    -0.484990649852E+03   -0.28622E-04   -0.25615E-04  7048   0.155E-01    0.717E-02
DAV:  31    -0.484990650988E+03   -0.11359E-05   -0.37803E-05  4856   0.788E-02
   1 F= -.48499065E+03 E0= -.48499065E+03  d E =-.371450E-69  mag=    -0.0001
```

This is critic2's table, with the atoms in order of atomic number. Volumes are in bohr³, each of 0.14818 Å³. The last column has the valence electrons in each basin, and the columns cp, ncp and mult, which label the sites, aren't used. Nor are Pop and Lap, the sums of the whole density and its Laplacian, which the cusps spoil.

```
* Integrated atomic properties
# Integrable properties 1 to 4
# Id   cp   ncp   Name  Z   mult     Volume            Pop             Lap          electrons
  1    1    1      N    7   --   1.36225293E+02  6.99114430E+00  1.85804703E-02  5.00844165E+00
  2    2    2      N    7   --   1.55188575E+02  7.01770815E+00 -9.03040136E-03  4.99244434E+00
  3    3    3      N    7   --   1.37717866E+02  6.96002149E+00 -3.32193777E-02  4.96157744E+00
  4    4    4      N    7   --   1.43212274E+02  7.03123696E+00  5.17565996E-02  5.03738834E+00
  5    5    5      O    8   --   9.16487994E+01  9.36031533E+00  9.69289770E-02  7.29562536E+00
  6    6    6      O    8   --   8.88056703E+01  9.28528957E+00  1.21066342E-01  7.30171782E+00
  7    7    7      O    8   --   8.74325798E+01  9.33755490E+00 -6.93537976E-02  7.30215559E+00
  8    8    8      O    8   --   8.47770020E+01  9.28903725E+00 -5.34332029E-02  7.30542651E+00
  9    9    9      O    8   --   8.63540560E+01  9.24648087E+00 -6.16352942E-02  7.27230890E+00
  10   10   10     O    8   --   9.11964528E+01  9.28599938E+00 -1.53532651E-02  7.28316960E+00
  11   11   11     O    8   --   1.05899703E+02  9.32465614E+00 -9.06122894E-02  7.32368196E+00
  12   12   12     O    8   --   8.63640144E+01  9.26363997E+00 -1.58385071E-03  7.27210916E+00
  13   13   13     O    8   --   1.49031658E+02  9.24687058E+00  1.03735113E-01  7.21843647E+00
  14   14   14     O    8   --   1.05442241E+02  9.27667396E+00 -5.39072626E-02  7.28751092E+00
  15   15   15     O    8   --   8.89111496E+01  9.28261872E+00  8.00269550E-02  7.30198030E+00
  16   16   16     O    8   --   1.03773608E+02  9.17938603E+00 -1.21531697E-01  7.16980015E+00
  17   17   17     O    8   --   8.74481394E+01  9.28963611E+00 -1.56213475E-02  7.30222469E+00
  18   18   18     O    8   --   8.81182657E+01  9.44011345E+00 -4.39911956E-02  7.29868042E+00
  19   19   19     O    8   --   8.87666699E+01  9.36974749E+00  8.19362984E-02  7.29376177E+00
  20   20   20     O    8   --   8.78510062E+01  9.26489409E+00 -8.33208238E-02  7.29210296E+00
  21   21   21     O    8   --   1.33991322E+02  9.27449262E+00  1.92725844E-02  7.29667644E+00
  22   22   22     O    8   --   9.10862626E+01  9.30885484E+00  2.66190859E-02  7.28274945E+00
  23   23   23     O    8   --   1.05339807E+02  9.29717262E+00 -3.13326962E-02  7.32115791E+00
  24   24   24     O    8   --   7.84762116E+01  9.30766705E+00  3.22057631E-02  7.28112503E+00
  25   25   25     O    8   --   1.47588191E+02  9.24401671E+00  6.04155891E-02  7.22374140E+00
  26   26   26     O    8   --   1.04821584E+02  9.31506395E+00 -5.26566422E-02  7.29163547E+00
  27   27   27     O    8   --   8.50085743E+01  9.28726171E+00  7.29098792E-03  7.28045315E+00
  28   28   28     O    8   --   8.74573376E+01  9.20043705E+00 -7.39086578E-02  7.22339666E+00
  29   29   29     S    16  --   1.69167739E+02  1.65842334E+01  1.23470139E-02  6.86934783E+00
  30   30   30     S    16  --   1.06897884E+02  1.34665847E+01 -1.23740426E-02  3.62114325E+00
  31   31   31     S    16  --   2.71101431E+01  1.21174516E+01  4.32591687E-03  2.25660315E+00
  32   32   32     S    16  --   8.09243284E+01  1.34227260E+01  1.00481182E-02  3.50897863E+00
  33   33   33     Co   27  --   7.64226079E+01  2.51773457E+01  1.34409214E-02  1.57333726E+01
  34   34   34     Co   27  --   7.61065425E+01  2.48039522E+01  2.76560303E-03  1.57327137E+01
  35   35   35     Sn   50  --   6.67974848E+01  4.62517540E+01  1.76776224E-02  1.14022119E+01
  36   36   36     Sn   50  --   6.74081585E+01  4.59673679E+01  6.35213911E-02  1.14070188E+01
  37   37   37     Sn   50  --   7.15346189E+01  4.58499048E+01  3.44468649E-03  1.14660477E+01
  38   38   38     Sn   50  --   7.04760753E+01  4.58059081E+01  2.11281718E-03  1.14341178E+01
  39   39   39     Sn   50  --   6.73928709E+01  4.58710950E+01 -3.23819502E-02  1.14046834E+01
  40   40   40     Sn   50  --   6.73870309E+01  4.56750705E+01  2.99501873E-02  1.14067015E+01
  41   41   41     Sn   50  --   7.56288642E+01  4.61466218E+01 -3.39112610E-02  1.16018463E+01
  42   42   42     Sn   50  --   7.05397132E+01  4.62470138E+01  2.96900111E-02  1.14337364E+01
------------------------------------------------------------------------------------------------
  Sum                            4.02172838E+03  7.24365021E+02 -2.58905397E-12  3.34000003E+02
```

critic2 took 10.2 s, reading the grids included, with 16 threads (AMD EPYC).

The basins hold 334.000 of the cell's 334 valence electrons, and fill 595.96 of its 595.96 Å³. An atom's charge is the valence count that the calculation gives it, less the electrons N in its basin. Its radius is that of a sphere of the basin's volume.

The moments are sums of VASP's spin density in soft-edged spheres round the atoms, as large as can be without overlapping (radii Co 0.86 Å). They miss the spin between the spheres, so they can lie below VASP's projected moments.

| Site | Atoms | Fractional position | Valence | N | Charge (e) | Volume (Å³) | Radius (Å) | Moment in a sphere (μB) |
| --- | --- | --- | --- | --- | --- | --- | --- | --- |
| Co1 | 1 | 0.755 0.220 0.625 | 17 | 15.733 | +1.267 | 11.32 | 1.39 | +2.43 |
| Co2 | 1 | 0.754 0.681 0.624 | 17 | 15.733 | +1.267 | 11.28 | 1.39 | -2.43 |
| Sn1 | 1 | 0.390 0.620 0.979 | 14 | 11.402 | +2.598 | 9.90 | 1.33 | 0.00 |
| Sn2 | 1 | 0.855 0.815 0.859 | 14 | 11.407 | +2.593 | 9.99 | 1.34 | 0.00 |
| Sn3 | 1 | 0.333 0.507 0.742 | 14 | 11.466 | +2.534 | 10.60 | 1.36 | 0.00 |
| Sn4 | 1 | 0.924 0.922 0.101 | 14 | 11.434 | +2.566 | 10.44 | 1.36 | 0.00 |
| Sn5 | 1 | 0.394 0.121 0.981 | 14 | 11.405 | +2.595 | 9.99 | 1.34 | 0.00 |
| Sn6 | 1 | 0.855 0.311 0.859 | 14 | 11.407 | +2.593 | 9.99 | 1.34 | 0.00 |
| Sn7 | 1 | 0.326 0.003 0.735 | 14 | 11.602 | +2.398 | 11.21 | 1.39 | 0.00 |
| Sn8 | 1 | 0.925 0.435 0.101 | 14 | 11.434 | +2.566 | 10.45 | 1.36 | 0.00 |
| S1 | 1 | 0.047 0.950 0.623 | 6 | 6.869 | -0.869 | 25.07 | 1.82 | 0.00 |
| S2 | 1 | 0.032 0.761 0.276 | 6 | 3.621 | +2.379 | 15.84 | 1.56 | 0.00 |
| S3 | 1 | 0.239 0.419 0.560 | 6 | 2.257 | +3.743 | 4.02 | 0.99 | 0.00 |
| S4 | 1 | 0.474 0.225 0.198 | 6 | 3.509 | +2.491 | 11.99 | 1.42 | 0.00 |
| N1 | 1 | 0.733 0.875 0.471 | 5 | 5.008 | -0.008 | 20.19 | 1.69 | 0.00 |
| N2 | 1 | 0.802 0.835 0.420 | 5 | 4.992 | +0.008 | 23.00 | 1.76 | 0.00 |
| N3 | 1 | 0.659 0.294 0.360 | 5 | 4.962 | +0.038 | 20.41 | 1.70 | 0.00 |
| N4 | 1 | 0.521 0.342 0.402 | 5 | 5.037 | -0.037 | 21.22 | 1.72 | 0.00 |
| O1 | 1 | 0.699 0.656 0.055 | 6 | 7.296 | -1.296 | 13.58 | 1.48 | 0.00 |
| O2 | 1 | 0.204 0.892 0.026 | 6 | 7.302 | -1.302 | 13.16 | 1.46 | 0.00 |
| O3 | 1 | 0.584 0.852 0.936 | 6 | 7.302 | -1.302 | 12.96 | 1.46 | 0.00 |
| O4 | 1 | 0.630 0.544 0.821 | 6 | 7.305 | -1.305 | 12.56 | 1.44 | 0.00 |
| O5 | 1 | 0.542 0.726 0.702 | 6 | 7.272 | -1.272 | 12.80 | 1.45 | -0.04 |
| O6 | 1 | 0.113 0.772 0.779 | 6 | 7.283 | -1.283 | 13.51 | 1.48 | 0.00 |
| O7 | 1 | 0.421 0.233 0.560 | 6 | 7.324 | -1.324 | 15.69 | 1.55 | +0.02 |
| O8 | 1 | 0.541 0.248 0.702 | 6 | 7.272 | -1.272 | 12.80 | 1.45 | +0.04 |
| O9 | 1 | 0.203 0.951 0.289 | 6 | 7.218 | -1.218 | 22.08 | 1.74 | 0.00 |
| O10 | 1 | 0.629 0.021 0.176 | 6 | 7.287 | -1.287 | 15.62 | 1.55 | 0.00 |
| O11 | 1 | 0.204 0.393 0.026 | 6 | 7.302 | -1.302 | 13.18 | 1.47 | 0.00 |
| O12 | 1 | 0.099 0.703 0.151 | 6 | 7.170 | -1.170 | 15.38 | 1.54 | 0.00 |
| O13 | 1 | 0.584 0.347 0.936 | 6 | 7.302 | -1.302 | 12.96 | 1.46 | 0.00 |
| O14 | 1 | 0.076 0.584 0.903 | 6 | 7.299 | -1.299 | 13.06 | 1.46 | 0.00 |
| O15 | 1 | 0.077 0.084 0.903 | 6 | 7.294 | -1.294 | 13.15 | 1.46 | 0.00 |
| O16 | 1 | 0.629 0.042 0.815 | 6 | 7.292 | -1.292 | 13.02 | 1.46 | 0.00 |
| O17 | 1 | 0.005 0.395 0.510 | 6 | 7.297 | -1.297 | 19.86 | 1.68 | 0.00 |
| O18 | 1 | 0.113 0.277 0.779 | 6 | 7.283 | -1.283 | 13.50 | 1.48 | 0.00 |
| O19 | 1 | 0.420 0.606 0.560 | 6 | 7.321 | -1.321 | 15.61 | 1.55 | -0.02 |
| O20 | 1 | 0.078 0.454 0.631 | 6 | 7.281 | -1.281 | 11.63 | 1.41 | 0.00 |
| O21 | 1 | 0.175 0.568 0.286 | 6 | 7.224 | -1.224 | 21.87 | 1.73 | 0.00 |
| O22 | 1 | 0.628 0.408 0.176 | 6 | 7.292 | -1.292 | 15.53 | 1.55 | 0.00 |
| O23 | 1 | 0.730 0.157 0.055 | 6 | 7.280 | -1.280 | 12.60 | 1.44 | 0.00 |
| O24 | 1 | 0.179 0.200 0.145 | 6 | 7.223 | -1.223 | 12.96 | 1.46 | 0.00 |

For an error bar the charges were found again in r²SCAN+U with lighter settings: 500 eV, a 2×2×1 mesh, a grid of 72×90×288 points and no rVV10.

```
* Integrated atomic properties
# Integrable properties 1 to 4
# Id   cp   ncp   Name  Z   mult     Volume            Pop             Lap          electrons
  1    1    1      N    7   --   1.36768421E+02  7.04670543E+00 -1.10632407E-01  5.04979287E+00
  2    2    2      N    7   --   1.54558019E+02  6.97788909E+00 -7.15459169E-02  4.95069214E+00
  3    3    3      N    7   --   1.38040188E+02  6.94975857E+00  4.37711860E-02  4.98262919E+00
  4    4    4      N    7   --   1.43113217E+02  6.99476414E+00 -7.01769931E-02  5.01663026E+00
  5    5    5      O    8   --   9.18210719E+01  9.33535482E+00 -1.11762343E+00  7.29820679E+00
  6    6    6      O    8   --   8.88072936E+01  9.26290135E+00  7.59119011E-02  7.30285420E+00
  7    7    7      O    8   --   8.73794920E+01  9.28071048E+00 -1.91081970E-01  7.30308924E+00
  8    8    8      O    8   --   8.47524717E+01  9.29518785E+00  1.39760121E+00  7.30628413E+00
  9    9    9      O    8   --   8.62568467E+01  9.29240550E+00 -6.02003648E-01  7.27079053E+00
  10   10   10     O    8   --   9.13974364E+01  9.26554163E+00 -7.78272712E-02  7.28603380E+00
  11   11   11     O    8   --   1.06045756E+02  9.31453347E+00 -2.10880195E-01  7.31826820E+00
  12   12   12     O    8   --   8.62603170E+01  9.29633360E+00  5.68612149E-03  7.27043754E+00
  13   13   13     O    8   --   1.48754160E+02  9.18375852E+00  7.35559697E-02  7.21187713E+00
  14   14   14     O    8   --   1.05799304E+02  9.28563217E+00  3.45918359E-02  7.28414005E+00
  15   15   15     O    8   --   8.89108815E+01  9.25858840E+00 -2.39657639E-01  7.30309996E+00
  16   16   16     O    8   --   1.03352906E+02  9.14715185E+00  1.08303317E+00  7.16758133E+00
  17   17   17     O    8   --   8.73972853E+01  9.28657491E+00 -7.83827845E-02  7.30313752E+00
  18   18   18     O    8   --   8.81835659E+01  9.26814413E+00 -1.41740064E+00  7.30078039E+00
  19   19   19     O    8   --   8.88353660E+01  9.26101372E+00 -5.40153281E-02  7.29590790E+00
  20   20   20     O    8   --   8.78447409E+01  9.30459007E+00 -3.34193559E-02  7.29311880E+00
  21   21   21     O    8   --   1.33470073E+02  9.25868767E+00 -1.00605567E-01  7.28766313E+00
  22   22   22     O    8   --   9.13141174E+01  9.34229724E+00  1.45370582E-02  7.28579109E+00
  23   23   23     O    8   --   1.05392275E+02  9.27464023E+00  2.89915397E-01  7.31455860E+00
  24   24   24     O    8   --   7.84285114E+01  9.27564612E+00  1.43149076E-01  7.27622196E+00
  25   25   25     O    8   --   1.46923679E+02  9.18860114E+00  2.36064268E-01  7.21685756E+00
  26   26   26     O    8   --   1.05326227E+02  9.26865449E+00 -5.80172504E-02  7.28831490E+00
  27   27   27     O    8   --   8.49474591E+01  9.30813605E+00  2.79267403E-02  7.28037521E+00
  28   28   28     O    8   --   8.79404555E+01  9.35312950E+00  1.04124670E-02  7.22525443E+00
  29   29   29     S    16  --   1.68852346E+02  1.63027093E+01 -1.04991698E-02  6.86512813E+00
  30   30   30     S    16  --   1.07427355E+02  1.31027044E+01 -5.91559732E-02  3.63582116E+00
  31   31   31     S    16  --   2.75899248E+01  1.22022555E+01  1.44992536E-01  2.28250844E+00
  32   32   32     S    16  --   8.00253778E+01  1.39542828E+01 -2.03017783E-01  3.51391845E+00
  33   33   33     Co   27  --   7.67003535E+01  2.55704437E+01  1.36888756E-01  1.57362222E+01
  34   34   34     Co   27  --   7.63847532E+01  2.51054474E+01 -1.22126131E-01  1.57354173E+01
  35   35   35     Sn   50  --   6.67787699E+01  5.62291170E+01  6.97685992E-01  1.14000996E+01
  36   36   36     Sn   50  --   6.73762493E+01  4.52257124E+01  7.24760703E-02  1.14048060E+01
  37   37   37     Sn   50  --   7.13726255E+01  4.60422626E+01  4.02812245E-01  1.14639999E+01
  38   38   38     Sn   50  --   7.04791119E+01  4.62353379E+01 -9.24395759E-02  1.14326188E+01
  39   39   39     Sn   50  --   6.74420726E+01  4.57034755E+01  4.19553312E-02  1.14031571E+01
  40   40   40     Sn   50  --   6.73557225E+01  4.56566280E+01  2.09109013E-02  1.14045199E+01
  41   41   41     Sn   50  --   7.53919977E+01  4.55149521E+01  7.41779127E-04  1.15990926E+01
  42   42   42     Sn   50  --   7.05301789E+01  4.59603019E+01 -3.41109880E-02  1.14323052E+01
------------------------------------------------------------------------------------------------
  Sum                            4.02172838E+03  7.33382963E+02  8.29791097E-12  3.34000003E+02
```

critic2 took 7.5 s, reading the grids included, with 16 threads (Intel(R) Xeon(R) Processor).

Then they were found with those settings in the hybrid HSE06, with no U.

```
       N       E                     dE             d eps       ncg     rms          rms(c)
DAV:   1    -0.339997634309E+03   -0.34000E+03   -0.53683E+00  5208   0.235E+01    0.169E+00
DAV:   2    -0.340079612261E+03   -0.81978E-01   -0.61555E-01  5456   0.716E+00    0.109E+00
DAV:   3    -0.340085838417E+03   -0.62262E-02   -0.77119E-02  5004   0.338E+00    0.828E-01
DAV:   4    -0.340088424266E+03   -0.25858E-02   -0.21789E-02  4260   0.165E+00    0.599E-01
DAV:   5    -0.340089212292E+03   -0.78803E-03   -0.35186E-03  2292   0.939E-01    0.453E-01
DAV:   6    -0.340089464326E+03   -0.25203E-03   -0.13506E-03  1728   0.510E-01    0.341E-01
DAV:   7    -0.340089616521E+03   -0.15219E-03   -0.87299E-04  1664   0.614E-01    0.258E-01
DAV:   8    -0.340089732903E+03   -0.11638E-03   -0.84053E-04  1612   0.441E-01    0.194E-01
DAV:   9    -0.340089827843E+03   -0.94940E-04   -0.67800E-04  1600   0.566E-01    0.147E-01
DAV:  10    -0.340089917413E+03   -0.89570E-04   -0.72110E-04  1600   0.412E-01    0.111E-01
DAV:  11    -0.340089992699E+03   -0.75286E-04   -0.57392E-04  1600   0.541E-01    0.849E-02
DAV:  12    -0.340090066427E+03   -0.73728E-04   -0.61575E-04  1616   0.380E-01    0.660E-02
DAV:  13    -0.340090124829E+03   -0.58402E-04   -0.45492E-04  1580   0.486E-01    0.510E-02
DAV:  14    -0.340090171848E+03   -0.47019E-04   -0.39607E-04  1552   0.347E-01
   1 F= -.34009017E+03 E0= -.34009017E+03  d E =-.510395E-12  mag=     0.0000
```

```
* Integrated atomic properties
# Integrable properties 1 to 4
# Id   cp   ncp   Name  Z   mult     Volume            Pop             Lap          electrons
  1    1    1      N    7   --   1.37011733E+02  7.04121584E+00 -1.11247710E-01  5.04413144E+00
  2    2    2      N    7   --   1.55011258E+02  6.98457346E+00 -5.08845951E-02  4.95711032E+00
  3    3    3      N    7   --   1.38260914E+02  6.95165466E+00  4.95218564E-02  4.98428386E+00
  4    4    4      N    7   --   1.42981556E+02  6.99310368E+00 -6.79867330E-02  5.01459236E+00
  5    5    5      O    8   --   9.19380836E+01  9.34155299E+00 -1.15802195E+00  7.30401728E+00
  6    6    6      O    8   --   8.89300892E+01  9.26864437E+00  7.52090738E-02  7.30818811E+00
  7    7    7      O    8   --   8.75092789E+01  9.28618543E+00 -1.92379677E-01  7.30829862E+00
  8    8    8      O    8   --   8.48444527E+01  9.29967915E+00  1.26916659E+00  7.31074014E+00
  9    9    9      O    8   --   8.63680715E+01  9.30017576E+00 -5.86457552E-01  7.27858323E+00
  10   10   10     O    8   --   9.16159096E+01  9.27326209E+00 -6.66082101E-02  7.29387354E+00
  11   11   11     O    8   --   1.06143050E+02  9.32180306E+00 -2.13638388E-01  7.32555247E+00
  12   12   12     O    8   --   8.63715062E+01  9.30410325E+00  3.09605449E-03  7.27824184E+00
  13   13   13     O    8   --   1.49413974E+02  9.19854344E+00  8.65102786E-02  7.22644108E+00
  14   14   14     O    8   --   1.06252480E+02  9.29865160E+00  1.17878455E-02  7.29682967E+00
  15   15   15     O    8   --   8.90338247E+01  9.26434644E+00 -2.67943644E-01  7.30844640E+00
  16   16   16     O    8   --   1.03686958E+02  9.16266315E+00  1.16025040E+00  7.18259966E+00
  17   17   17     O    8   --   8.75259950E+01  9.29203730E+00 -8.02546879E-02  7.30833146E+00
  18   18   18     O    8   --   8.83232716E+01  9.27371713E+00 -1.28198524E+00  7.30617083E+00
  19   19   19     O    8   --   8.89792223E+01  9.26680444E+00 -5.22123142E-02  7.30152373E+00
  20   20   20     O    8   --   8.79694299E+01  9.31047299E+00 -4.12414655E-02  7.29899796E+00
  21   21   21     O    8   --   1.33561359E+02  9.26674641E+00 -9.59530188E-02  7.29567368E+00
  22   22   22     O    8   --   9.15272207E+01  9.34999973E+00  2.80663048E-02  7.29364129E+00
  23   23   23     O    8   --   1.05501229E+02  9.28189002E+00  2.86012663E-01  7.32185649E+00
  24   24   24     O    8   --   7.86902824E+01  9.28806418E+00  1.60432327E-01  7.28860456E+00
  25   25   25     O    8   --   1.47603085E+02  9.20326953E+00  2.07674788E-01  7.23130422E+00
  26   26   26     O    8   --   1.05768873E+02  9.28160859E+00 -7.98125121E-02  7.30091821E+00
  27   27   27     O    8   --   8.50712290E+01  9.31419019E+00  3.75510478E-02  7.28602877E+00
  28   28   28     O    8   --   8.82174942E+01  9.36859639E+00  5.73122767E-03  7.24040531E+00
  29   29   29     S    16  --   1.68387857E+02  1.62938154E+01 -1.41650403E-02  6.85686321E+00
  30   30   30     S    16  --   1.05872189E+02  1.30641871E+01 -4.31093057E-02  3.59793104E+00
  31   31   31     S    16  --   2.71726021E+01  1.21819291E+01  1.39425929E-01  2.26249071E+00
  32   32   32     S    16  --   7.90051188E+01  1.39275655E+01 -2.32670589E-01  3.48728687E+00
  33   33   33     Co   27  --   7.67987568E+01  2.55692550E+01  1.32839358E-01  1.57354184E+01
  34   34   34     Co   27  --   7.64834661E+01  2.51041995E+01 -1.31299088E-01  1.57346943E+01
  35   35   35     Sn   50  --   6.64935130E+01  5.62174908E+01  7.29598156E-01  1.13886494E+01
  36   36   36     Sn   50  --   6.70818914E+01  4.52131502E+01  7.38586727E-02  1.13927021E+01
  37   37   37     Sn   50  --   7.09113693E+01  4.60246864E+01  3.90329674E-01  1.14468940E+01
  38   38   38     Sn   50  --   7.00556277E+01  4.62196574E+01 -9.95751562E-02  1.14169640E+01
  39   39   39     Sn   50  --   6.71504850E+01  4.56908473E+01  4.18940369E-02  1.13908265E+01
  40   40   40     Sn   50  --   6.70630058E+01  4.56440565E+01  1.78108403E-02  1.13924766E+01
  41   41   41     Sn   50  --   7.50355140E+01  4.55002326E+01 -8.20308466E-03  1.15848847E+01
  42   42   42     Sn   50  --   7.01051500E+01  4.59444321E+01 -3.11171685E-02  1.14165354E+01
------------------------------------------------------------------------------------------------
  Sum                            4.02172838E+03  7.33383060E+02 -4.17852905E-12  3.34000004E+02
```

The error bar is the root of the sum of the squares of the two changes in each element's mean. It covers the settings and the choice between these two functionals, and not the choice of how to divide space.

| Element | First run (e) | Lighter settings (e) | HSE06 (e) | ± |
| --- | --- | --- | --- | --- |
| Co | +1.267 | +1.264 | +1.265 | 0.003 |
| Sn | +2.555 | +2.557 | +2.571 | 0.014 |
| S | +1.936 | +1.926 | +1.949 | 0.025 |
| N | 0.000 | 0.000 | 0.000 | 0.000 |
| O | -1.280 | -1.279 | -1.287 | 0.009 |

Hirshfeld's rule divides space otherwise. It shares the density at each point among the atoms in proportion to their free, neutral densities, and usually gives smaller charges. Here it was applied to the smooth valence density of the first run.

```
* Integrated atomic properties
# Integrable properties 1 to 4
# Id   cp   ncp   Name  Z   mult     Volume            Pop             Lap          electrons
  1    1    1      N    7   --   1.35066690E+02  6.96467036E+00 -8.29171800E-02  4.98199538E+00
  2    2    2      N    7   --   1.51909623E+02  7.00840368E+00 -5.69438371E-02  4.98310993E+00
  3    3    3      N    7   --   1.40417015E+02  7.00106361E+00  1.78122210E-02  5.00268772E+00
  4    4    4      N    7   --   1.43430733E+02  6.99577357E+00  2.13029257E-02  5.00182480E+00
  5    5    5      O    8   --   5.49810658E+01  8.39535373E+00 -2.52244004E+00  6.32338082E+00
  6    6    6      O    8   --   5.37933855E+01  8.31451386E+00 -2.53274520E+00  6.32395505E+00
  7    7    7      O    8   --   5.31543404E+01  8.36444280E+00 -2.54316104E+00  6.32191897E+00
  8    8    8      O    8   --   5.20501780E+01  8.31176428E+00 -2.55198811E+00  6.32055984E+00
  9    9    9      O    8   --   5.30751710E+01  8.30621180E+00 -2.36129199E+00  6.32962280E+00
  10   10   10     O    8   --   5.47386585E+01  8.32554802E+00 -2.51114623E+00  6.31608069E+00
  11   11   11     O    8   --   7.19885166E+01  8.21201689E+00 -2.16624458E+00  6.20440828E+00
  12   12   12     O    8   --   5.30705872E+01  8.32362136E+00 -2.36190020E+00  6.32967231E+00
  13   13   13     O    8   --   1.05171524E+02  8.26231936E+00 -1.72828521E+00  6.22441305E+00
  14   14   14     O    8   --   6.94934879E+01  8.21677314E+00 -2.31051779E+00  6.21803995E+00
  15   15   15     O    8   --   5.38137143E+01  8.31167073E+00 -2.53213703E+00  6.32406116E+00
  16   16   16     O    8   --   6.70346475E+01  8.36594804E+00 -2.07845228E+00  6.35034597E+00
  17   17   17     O    8   --   5.31528743E+01  8.31640773E+00 -2.53990945E+00  6.32186147E+00
  18   18   18     O    8   --   5.34480172E+01  8.46900850E+00 -2.55752395E+00  6.32060439E+00
  19   19   19     O    8   --   5.39729971E+01  8.40233025E+00 -2.54138612E+00  6.31945144E+00
  20   20   20     O    8   --   5.38400419E+01  8.30356973E+00 -2.52228755E+00  6.32403540E+00
  21   21   21     O    8   --   9.45145382E+01  8.21371454E+00 -1.81105085E+00  6.22593376E+00
  22   22   22     O    8   --   5.47317183E+01  8.34879723E+00 -2.51283028E+00  6.31605312E+00
  23   23   23     O    8   --   7.17539623E+01  8.18723558E+00 -2.16738765E+00  6.20459458E+00
  24   24   24     O    8   --   5.00277453E+01  8.23724980E+00 -2.62471694E+00  6.20719628E+00
  25   25   25     O    8   --   1.03418577E+02  8.25490775E+00 -1.73752613E+00  6.22512833E+00
  26   26   26     O    8   --   6.93721792E+01  8.25117049E+00 -2.31564216E+00  6.21820864E+00
  27   27   27     O    8   --   5.29603271E+01  8.33824294E+00 -2.50118336E+00  6.32458252E+00
  28   28   28     O    8   --   5.57702633E+01  8.22426884E+00 -2.58897541E+00  6.23933257E+00
  29   29   29     S    16  --   1.34789364E+02  1.58607790E+01 -1.43876905E-01  6.16195434E+00
  30   30   30     S    16  --   1.83615962E+02  1.54441074E+01  3.47339270E+00  5.61806280E+00
  31   31   31     S    16  --   1.04181924E+02  1.53465992E+01  5.37496583E+00  5.52081370E+00
  32   32   32     S    16  --   1.38096838E+02  1.54385688E+01  4.01619299E+00  5.54594357E+00
  33   33   33     Co   27  --   1.25750346E+02  2.61749482E+01  2.06937725E+00  1.67147937E+01
  34   34   34     Co   27  --   1.25610799E+02  2.58019820E+01  2.07032192E+00  1.67145811E+01
  35   35   35     Sn   50  --   1.36904884E+02  4.82020524E+01  5.10075914E+00  1.33668000E+01
  36   36   36     Sn   50  --   1.36196902E+02  4.79074809E+01  5.08823069E+00  1.33611176E+01
  37   37   37     Sn   50  --   1.39216132E+02  4.77322751E+01  4.87612146E+00  1.33633768E+01
  38   38   38     Sn   50  --   1.51237783E+02  4.77122776E+01  5.14306426E+00  1.33533534E+01
  39   39   39     Sn   50  --   1.36463449E+02  4.78118391E+01  5.10375409E+00  1.33592066E+01
  40   40   40     Sn   50  --   1.36194652E+02  4.76154824E+01  5.08707559E+00  1.33610984E+01
  41   41   41     Sn   50  --   1.42435800E+02  4.79362918E+01  4.31703379E+00  1.34029403E+01
  42   42   42     Sn   50  --   1.50880964E+02  4.81533382E+01  5.14506263E+00  1.33529014E+01
------------------------------------------------------------------------------------------------
  Sum                            4.02172838E+03  7.24365021E+02 -5.70359759E-10  3.34000003E+02
```

critic2 took 18.4 s, reading the grids included, with 16 threads (AMD EPYC).

| Element | Valence | Mean N | Hirshfeld charge (e) | Bader charge (e) |
| --- | --- | --- | --- | --- |
| Co | 17 | 16.715 | +0.285 | +1.267 |
| Sn | 14 | 13.365 | +0.635 | +2.555 |
| S | 6 | 5.712 | +0.288 | +1.936 |
| N | 5 | 4.992 | +0.008 | 0.000 |
| O | 6 | 6.285 | -0.285 | -1.280 |

The nominal charges are oxidation states that were assumed with the composition, and not calculated, so they need not be this structure's. Against them the mean Bader charges are Co +1.27 for +2 (63%), Sn +2.56 for +4 (64%), S +1.94 for +6 (32%), N 0.00 for -3 (the opposite sign) and O -1.28 for -2 (64%).

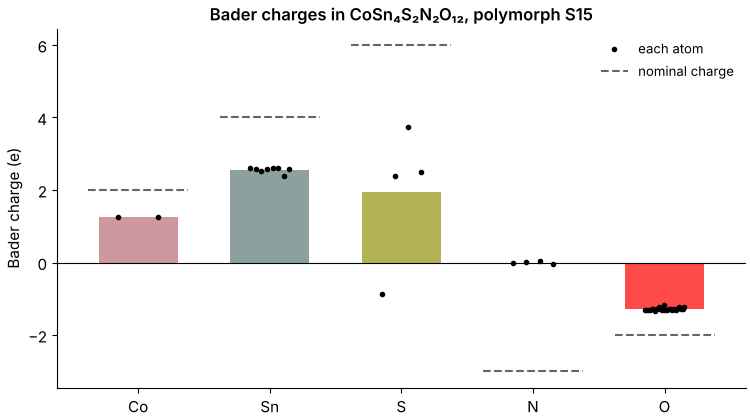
The Bader charge of each atom (dots) and each element's mean (bars), with the assumed nominal charges (dashed).

Neighbours are pairs with no third atom in the sphere that they span, and within 1.2 times either atom's nearest distance, with each distance scaled by the two covalent radii. A contact with under a fifth of the density of the densest one between the same elements is left out, as is one whose line dips twice. Along each pair's straight line the density of all electrons was interpolated, and its least value found. That lies close to the bond critical point of an unbent bond. It is low where closed shells touch, and higher where electrons are shared. Its place divides the distance into two radii.

| Pair | Distance (Å) | In the cell | Least density (e/Å³) | First radius (Å) | Second radius (Å) |
| --- | --- | --- | --- | --- | --- |
| N1–N2 | 1.097 | 1 | 4.815 | 0.55 | 0.55 |
| N3–N4 | 1.097 | 1 | 4.816 | 0.55 | 0.55 |
| S3–O17 | 1.425 | 1 | 2.320 | 0.57 | 0.85 |
| S2–O9 | 1.441 | 1 | 2.158 | 0.58 | 0.86 |
| S2–O21 | 1.442 | 1 | 2.155 | 0.58 | 0.87 |
| S3–O7 | 1.469 | 1 | 2.106 | 0.59 | 0.88 |
| S3–O19 | 1.469 | 1 | 2.105 | 0.59 | 0.88 |
| S4–O10 | 1.516 | 1 | 1.862 | 0.61 | 0.91 |
| S4–O22 | 1.516 | 1 | 1.861 | 0.61 | 0.91 |
| S3–O20 | 1.646 | 1 | 1.517 | 0.69 | 0.95 |
| S4–O24 | 1.684 | 1 | 1.360 | 0.72 | 0.96 |
| Sn4–O12 | 1.996 | 1 | 0.807 | 1.02 | 0.98 |
| Sn8–O12 | 1.996 | 1 | 0.807 | 1.02 | 0.98 |
| Sn3–O8 | 2.015 | 1 | 0.757 | 1.03 | 0.99 |
| Sn3–O5 | 2.015 | 1 | 0.757 | 1.03 | 0.99 |
| Sn3–O4 | 2.019 | 1 | 0.727 | 1.03 | 0.99 |
| Sn1–O1 | 2.024 | 1 | 0.726 | 1.03 | 0.99 |
| Sn1–O14 | 2.038 | 1 | 0.702 | 1.04 | 1.00 |
| Sn2–O3 | 2.049 | 1 | 0.683 | 1.04 | 1.00 |
| Sn6–O13 | 2.049 | 1 | 0.683 | 1.04 | 1.00 |
| Sn2–O4 | 2.050 | 1 | 0.690 | 1.05 | 1.00 |
| Sn3–O6 | 2.050 | 1 | 0.696 | 1.05 | 1.00 |
| Sn6–O4 | 2.050 | 1 | 0.689 | 1.05 | 1.00 |
| Sn3–O18 | 2.051 | 1 | 0.695 | 1.05 | 1.00 |
| Sn4–O2 | 2.056 | 1 | 0.671 | 1.05 | 1.01 |
| Sn5–O3 | 2.056 | 1 | 0.682 | 1.05 | 1.01 |
| Sn5–O13 | 2.056 | 1 | 0.682 | 1.05 | 1.01 |
| Sn8–O11 | 2.057 | 1 | 0.670 | 1.05 | 1.01 |
| Sn2–O15 | 2.063 | 1 | 0.674 | 1.05 | 1.01 |
| Sn5–O11 | 2.063 | 1 | 0.672 | 1.05 | 1.01 |
| Sn5–O2 | 2.063 | 1 | 0.672 | 1.05 | 1.01 |
| Sn6–O15 | 2.063 | 1 | 0.674 | 1.05 | 1.01 |
| Sn4–O23 | 2.064 | 1 | 0.675 | 1.05 | 1.01 |
| Sn8–O23 | 2.064 | 1 | 0.674 | 1.05 | 1.01 |
| Sn1–O13 | 2.067 | 1 | 0.664 | 1.05 | 1.01 |
| Sn4–O1 | 2.067 | 1 | 0.663 | 1.05 | 1.01 |
| Sn1–O3 | 2.068 | 1 | 0.663 | 1.05 | 1.01 |
| Sn8–O1 | 2.068 | 1 | 0.661 | 1.05 | 1.01 |
| Sn2–O6 | 2.070 | 1 | 0.655 | 1.06 | 1.01 |
| Sn2–O16 | 2.070 | 1 | 0.663 | 1.06 | 1.01 |
| Sn6–O18 | 2.070 | 1 | 0.655 | 1.06 | 1.01 |
| Sn6–O16 | 2.070 | 1 | 0.663 | 1.06 | 1.01 |
| Sn1–O11 | 2.073 | 1 | 0.656 | 1.06 | 1.02 |
| Sn1–O2 | 2.073 | 1 | 0.656 | 1.06 | 1.02 |
| Sn7–O16 | 2.074 | 1 | 0.645 | 1.06 | 1.02 |
| Sn5–O15 | 2.076 | 1 | 0.640 | 1.06 | 1.02 |
| Sn2–O14 | 2.078 | 1 | 0.649 | 1.06 | 1.02 |
| Sn6–O14 | 2.078 | 1 | 0.649 | 1.06 | 1.02 |
| Sn7–O5 | 2.082 | 1 | 0.646 | 1.06 | 1.02 |
| Sn7–O8 | 2.082 | 1 | 0.646 | 1.06 | 1.02 |
| Sn5–O23 | 2.086 | 1 | 0.627 | 1.06 | 1.02 |
| Sn7–O6 | 2.122 | 1 | 0.589 | 1.08 | 1.04 |
| Sn7–O18 | 2.122 | 1 | 0.590 | 1.08 | 1.04 |
| Sn4–O10 | 2.134 | 1 | 0.547 | 1.09 | 1.05 |
| Sn8–O22 | 2.135 | 1 | 0.546 | 1.09 | 1.05 |
| Sn4–O24 | 2.180 | 1 | 0.501 | 1.11 | 1.07 |
| Sn8–O24 | 2.180 | 1 | 0.501 | 1.11 | 1.07 |
| Co1–S1 | 2.207 | 1 | 0.622 | 0.99 | 1.21 |
| Co2–S1 | 2.207 | 1 | 0.622 | 0.99 | 1.21 |
| Co1–O8 | 1.887 | 1 | 0.714 | 0.92 | 0.96 |
| Co2–O5 | 1.887 | 1 | 0.715 | 0.92 | 0.96 |
| Co1–O7 | 1.972 | 1 | 0.560 | 0.97 | 1.01 |
| Co2–O19 | 1.972 | 1 | 0.561 | 0.97 | 1.01 |
| Co1–O20 | 2.115 | 1 | 0.403 | 1.02 | 1.10 |
| Co2–O20 | 2.119 | 1 | 0.400 | 1.02 | 1.10 |
| Sn7–S1 | 2.492 | 1 | 0.507 | 1.17 | 1.32 |

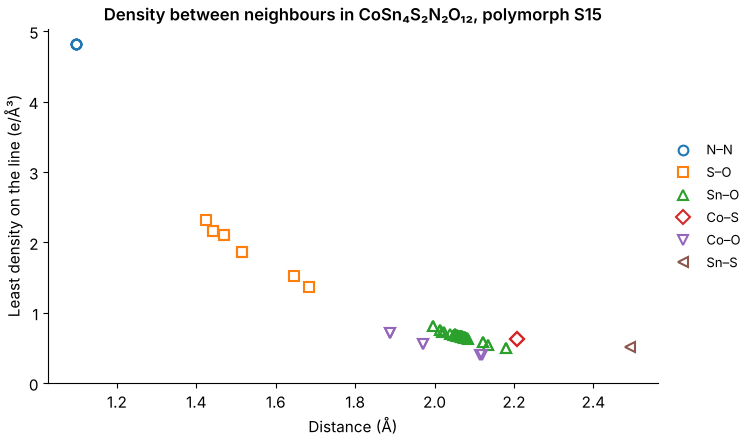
The least electron density on the straight line between each pair of neighbours, against their distance.

This is the density in e/Å³ along the densest contact of each pair of elements, against the share of the way from the first atom to the second.

| Share | N–N, 1.10 Å | S–O, 1.42 Å | Sn–O, 2.00 Å | Co–S, 2.21 Å | Co–O, 1.89 Å | Sn–S, 2.49 Å |
| --- | --- | --- | --- | --- | --- | --- |
| 0.15 | 23.8 | 54.9 | 34.5 | 23.4 | 29.4 | 24.9 |
| 0.20 | 9.46 | 21.2 | 22.5 | 11.3 | 17.9 | 12.7 |
| 0.25 | 6.04 | 8.04 | 12.7 | 4.74 | 8.98 | 5.15 |
| 0.30 | 5.25 | 3.73 | 6.16 | 2.05 | 4.21 | 2.09 |
| 0.35 | 5.03 | 2.53 | 2.94 | 1.04 | 2.03 | 0.996 |
| 0.40 | 4.92 | 2.32 | 1.53 | 0.699 | 1.12 | 0.624 |
| 0.45 | 4.84 | 2.4 | 0.978 | 0.622 | 0.776 | 0.516 |
| 0.50 | 4.82 | 2.58 | 0.812 | 0.668 | 0.72 | 0.517 |
| 0.55 | 4.84 | 2.84 | 0.855 | 0.788 | 0.84 | 0.586 |
| 0.60 | 4.92 | 3.21 | 1.05 | 0.958 | 1.13 | 0.712 |
| 0.65 | 5.03 | 3.72 | 1.44 | 1.16 | 1.62 | 0.887 |
| 0.70 | 5.25 | 4.37 | 2.07 | 1.36 | 2.38 | 1.1 |
| 0.75 | 6.05 | 5.15 | 3.03 | 1.63 | 3.51 | 1.32 |
| 0.80 | 9.46 | 6.18 | 4.39 | 2.89 | 5.04 | 1.87 |
| 0.85 | 23.8 | 9.71 | 6.12 | 10.9 | 6.96 | 6.09 |

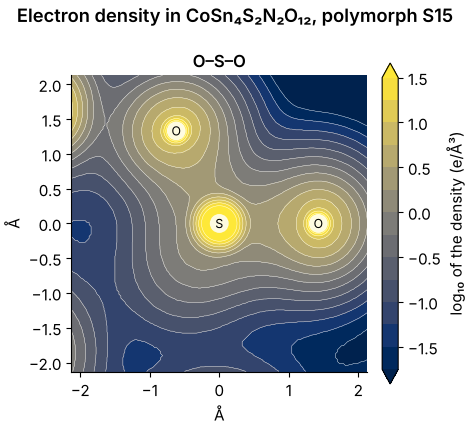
The density of all electrons in a plane through O–S–O, with contours a quarter of a decade apart. Atoms within 0.35 Å of a plane are labelled.

The electron localisation function, ELF, is near 1 where electrons pair, 0.5 in a uniform gas, and near 0 between closed shells. It was found from the smooth valence orbitals, as the mean of the two spins', on a grid of 28×40×126 points, so it is only qualitative near a nucleus, and means nothing inside the cores. These are its values along the same lines.

| Share | N–N | S–O | Sn–O | Co–S | Co–O | Sn–S |
| --- | --- | --- | --- | --- | --- | --- |
| 0.25 | 0.51 | 0.43 | 0.04 | 0.39 | 0.52 | 0.13 |
| 0.30 | 0.66 | 0.60 | 0.10 | 0.23 | 0.37 | 0.24 |
| 0.35 | 0.77 | 0.72 | 0.19 | 0.14 | 0.22 | 0.30 |
| 0.40 | 0.83 | 0.78 | 0.25 | 0.14 | 0.13 | 0.32 |
| 0.45 | 0.86 | 0.81 | 0.28 | 0.30 | 0.10 | 0.40 |
| 0.50 | 0.87 | 0.82 | 0.33 | 0.57 | 0.21 | 0.60 |
| 0.55 | 0.86 | 0.82 | 0.46 | 0.78 | 0.45 | 0.77 |
| 0.60 | 0.83 | 0.80 | 0.65 | 0.87 | 0.69 | 0.84 |
| 0.65 | 0.77 | 0.75 | 0.78 | 0.89 | 0.82 | 0.86 |
| 0.70 | 0.66 | 0.68 | 0.81 | 0.87 | 0.85 | 0.85 |
| 0.75 | 0.51 | 0.56 | 0.79 | 0.80 | 0.83 | 0.79 |

| Pair | Mean ELF where the density is least |
| --- | --- |
| N–N | 0.87 |
| S–O | 0.79 |
| Sn–O | 0.29 |
| Co–S | 0.30 |
| Co–O | 0.14 |
| Sn–S | 0.47 |

Its maxima above 0.6 that lie over 0.45 Å from every nucleus mark bonding pairs, lone pairs, or the closed outer shell of an anion or a cation. One this close to a heavy atom can lie inside its core. In a void with almost no density the function is unreliable. Those over 0.5 Å beyond the nearest atom's covalent radius aren't listed. This is the highest beside each site.

| Nearest site | ELF | Fractional position | Distance (Å) | Next nearest | Its distance (Å) |
| --- | --- | --- | --- | --- | --- |
| S4 | 0.99 | 0.429 0.250 0.238 | 0.83 | O22 | 2.00 |
| S2 | 0.99 | 0.857 0.775 0.270 | 0.83 | O9 | 1.96 |
| N4 | 0.97 | 0.429 0.375 0.429 | 0.72 | N3 | 1.82 |
| N3 | 0.97 | 0.750 0.275 0.333 | 0.70 | N4 | 1.80 |
| N2 | 0.97 | 0.857 0.800 0.389 | 0.70 | N1 | 1.79 |
| N1 | 0.96 | 0.679 0.900 0.500 | 0.64 | N2 | 1.74 |
| S1 | 0.94 | 0.179 0.925 0.595 | 0.86 | O19 | 2.37 |
| O9 | 0.90 | 0.321 0.950 0.302 | 0.60 | S2 | 1.81 |
| O21 | 0.90 | 0.286 0.550 0.294 | 0.55 | S2 | 1.86 |
| O10 | 0.89 | 0.607 0.950 0.190 | 0.59 | S4 | 1.86 |
| O7 | 0.89 | 0.357 0.150 0.556 | 0.60 | S3 | 1.80 |
| O22 | 0.89 | 0.643 0.475 0.198 | 0.58 | S4 | 1.79 |
| O19 | 0.89 | 0.357 0.675 0.548 | 0.61 | S3 | 1.79 |
| O12 | 0.89 | 0.214 0.700 0.159 | 0.55 | Sn8 | 2.29 |
| O17 | 0.88 | 0.000 0.425 0.484 | 0.58 | S3 | 1.83 |
| O24 | 0.88 | 0.250 0.175 0.119 | 0.64 | S4 | 1.84 |
| O8 | 0.88 | 0.643 0.250 0.722 | 0.61 | Co1 | 2.05 |
| O5 | 0.88 | 0.643 0.725 0.722 | 0.61 | Co2 | 2.05 |
| O20 | 0.88 | 0.143 0.475 0.659 | 0.61 | Sn3 | 1.83 |
| O18 | 0.88 | 0.000 0.275 0.762 | 0.61 | Sn6 | 2.09 |
| O6 | 0.88 | 0.000 0.775 0.762 | 0.61 | Sn2 | 2.09 |
| O16 | 0.88 | 0.536 0.050 0.833 | 0.58 | Sn7 | 2.14 |
| O4 | 0.87 | 0.536 0.550 0.841 | 0.62 | Sn3 | 2.13 |
| O23 | 0.87 | 0.786 0.150 0.032 | 0.55 | Sn5 | 2.03 |
| O15 | 0.87 | 0.179 0.075 0.889 | 0.57 | Sn5 | 2.03 |
| O11 | 0.87 | 0.107 0.375 0.008 | 0.56 | Sn8 | 2.10 |
| O13 | 0.87 | 0.679 0.350 0.960 | 0.64 | Sn5 | 2.09 |
| O3 | 0.87 | 0.679 0.850 0.960 | 0.64 | Sn1 | 2.09 |
| O2 | 0.87 | 0.107 0.900 0.008 | 0.57 | Sn4 | 2.10 |
| O14 | 0.87 | 0.143 0.575 0.881 | 0.55 | Sn2 | 2.12 |
| O1 | 0.87 | 0.607 0.675 0.071 | 0.56 | Sn1 | 2.04 |
| S3 | 0.84 | 0.321 0.325 0.563 | 0.73 | O7 | 0.75 |

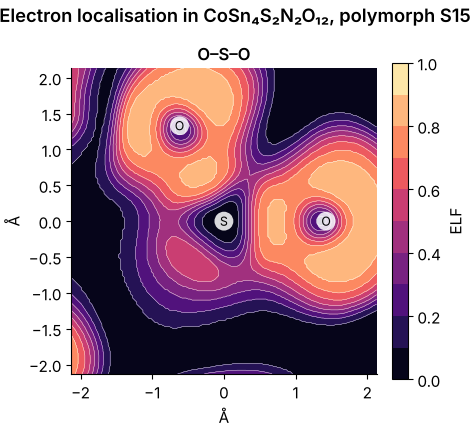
The electron localisation function of the valence electrons in a plane through O–S–O. Atoms within 0.35 Å of a plane are labelled, and values inside their cores mean nothing. Any specks or ragged edges where the density is low are numerical noise.

VASP averages an electron's electrostatic energy in the smooth density over a small sphere round each nucleus. Between atoms of one element, a lower energy tends to bind the core electrons more tightly. It isn't a core level, which also feels exchange and correlation, and the true shape of the atom's own shells inside its sphere. So calculated core levels can split by more or less. These are VASP's values in eV, with the atoms in order of atomic number.

```
 average (electrostatic) potential at core
       1-124.2485       2-124.2461       3-123.6932       4-123.6929       5-120.7162
       6-120.7912       7-120.7654       8-120.8571       9-120.5929      10-120.9930
      11-121.4754      12-120.5906      13-120.4271      14-121.4535      15-120.7879
      16-119.9991      17-120.7662      18-120.8505      19-120.8636      20-120.7409
      21-120.8701      22-120.9936      23-121.4767      24-122.1392      25-120.4260
      26-121.4508      27-120.8489      28-121.6849      29-140.0725      30-142.9638
      31-145.7496      32-144.5097      33 -92.7074      34 -92.7130      35 -82.6948
      36 -82.8133      37 -82.9556      38 -82.8836      39 -82.8231      40 -82.8136
      41 -82.8587      42 -82.8879
```

| Site | Energy at the core (eV) | Below the element's mean (eV) | Madelung potential of the Bader charges (V) | Of the nominal charges (V) |
| --- | --- | --- | --- | --- |
| Co1 | -92.707 | 0.00 | -12.55 | +18.41 |
| Co2 | -92.713 | 0.00 | -12.55 | +18.32 |
| Sn1 | -82.695 | -0.15 | -26.52 | -20.81 |
| Sn2 | -82.813 | -0.03 | -25.69 | -5.13 |
| Sn3 | -82.956 | +0.11 | -23.62 | +6.16 |
| Sn4 | -82.884 | +0.04 | -26.29 | -36.35 |
| Sn5 | -82.823 | -0.02 | -26.45 | -20.66 |
| Sn6 | -82.814 | -0.03 | -25.69 | -5.12 |
| Sn7 | -82.859 | +0.02 | -22.08 | +17.51 |
| Sn8 | -82.888 | +0.05 | -26.32 | -36.39 |
| S1 | -140.072 | -3.25 | +9.75 | -1.39 |
| S2 | -142.964 | -0.36 | -28.54 | -98.99 |
| S3 | -145.750 | +2.43 | -42.51 | -67.60 |
| S4 | -144.510 | +1.19 | -30.04 | -77.29 |
| N1 | -124.249 | +0.28 | -3.80 | -50.82 |
| N2 | -124.246 | +0.28 | -3.64 | -66.84 |
| N3 | -123.693 | -0.28 | -4.58 | -70.61 |
| N4 | -123.693 | -0.28 | -4.03 | -73.18 |
| O1 | -120.716 | -0.22 | +16.85 | +36.44 |
| O2 | -120.791 | -0.15 | +16.94 | +40.56 |
| O3 | -120.765 | -0.17 | +17.40 | +52.10 |
| O4 | -120.857 | -0.08 | +18.41 | +66.25 |
| O5 | -120.593 | -0.35 | +18.10 | +75.82 |
| O6 | -120.993 | +0.05 | +18.23 | +72.84 |
| O7 | -121.475 | +0.54 | +21.45 | +34.75 |
| O8 | -120.591 | -0.35 | +18.10 | +75.82 |
| O9 | -120.427 | -0.51 | +14.18 | -11.86 |
| O10 | -121.454 | +0.51 | +16.99 | +24.41 |
| O11 | -120.788 | -0.15 | +16.93 | +40.53 |
| O12 | -119.999 | -0.94 | +14.00 | +20.64 |
| O13 | -120.766 | -0.17 | +17.40 | +52.10 |
| O14 | -120.850 | -0.09 | +17.67 | +56.32 |
| O15 | -120.864 | -0.08 | +17.52 | +56.61 |
| O16 | -120.741 | -0.20 | +17.63 | +68.07 |
| O17 | -120.870 | -0.07 | +19.62 | +1.14 |
| O18 | -120.994 | +0.05 | +18.23 | +72.85 |
| O19 | -121.477 | +0.54 | +21.43 | +34.55 |
| O20 | -122.139 | +1.20 | +22.59 | +67.73 |
| O21 | -120.426 | -0.51 | +14.22 | -11.09 |
| O22 | -121.451 | +0.51 | +16.95 | +24.37 |
| O23 | -120.849 | -0.09 | +16.43 | +37.10 |
| O24 | -121.685 | +0.74 | +16.59 | +29.66 |

The Madelung potentials are Ewald sums over point charges at the other nuclei. A higher one binds electrons more tightly, but it leaves out the atom's own charge and the shapes of its neighbours, so it need not follow small shifts. Their energy, E = ½ Σ qV, is -16.72 eV per atom with the Bader charges and -36.34 with the nominal ones.

## Optical properties of CoSn4S2N2O12 in polymorph S15

It is one ordered structure, in space group P1.

#### Set-up

The cell has 42 atoms, and these vectors in Å, which fix the axes x, y and z and all fractional coordinates: a₁ = (4.6837, 0.0001, -0.0020); a₂ = (-0.0003, 6.4156, 0.0002); a₃ = (-1.3045, -3.0751, 19.8335). The ground state is that of r²SCAN+rVV10 in VASP, at 600 eV on a 4×3×1 mesh, with 334 valence electrons. A Hubbard U − J of 2.4 eV on the d shell of Co is added, as calculated in VASP for this composition, chosen within the range tried to match HSE06's moment, and the structure is kept as it was relaxed, without a U and with the relaxation's own spins. The spins are in the lowest collinear order that was found for a cell of 42 atoms, with opposed sublattices.

```
       N       E                     dE             d eps       ncg     rms          rms(c)
DAV:   1     0.116820281867E+05    0.11682E+05   -0.69313E+04  9416   0.102E+04
DAV:   2     0.517336194506E+04   -0.65087E+04   -0.54012E+04  6328   0.241E+03
DAV:   3     0.143608041666E+04   -0.37373E+04   -0.34833E+04  7952   0.862E+02
DAV:   4     0.527310553997E+02   -0.13833E+04   -0.12811E+04 11304   0.747E+02
DAV:   5    -0.393616599937E+03   -0.44635E+03   -0.40525E+03 11408   0.597E+02
DAV:   6    -0.567316874037E+03   -0.17370E+03   -0.16256E+03 11632   0.395E+02    0.742E+01
DAV:   7    -0.485957606882E+03    0.81359E+02   -0.56962E+02 11624   0.343E+02    0.494E+01
DAV:   8    -0.485024048104E+03    0.93356E+00   -0.98366E+01 11312   0.181E+02    0.389E+01
DAV:   9    -0.483887524161E+03    0.11365E+01   -0.78135E+01 11608   0.179E+02    0.186E+01
DAV:  10    -0.485693393882E+03   -0.18059E+01   -0.20232E+01 11368   0.485E+01    0.211E+01
DAV:  11    -0.485990848190E+03   -0.29745E+00   -0.19087E+00 11600   0.180E+01    0.290E+01
DAV:  12    -0.484816850200E+03    0.11740E+01   -0.59032E+00 10840   0.494E+01    0.821E+00
DAV:  13    -0.484963567151E+03   -0.14672E+00   -0.15624E+00 11344   0.101E+01    0.571E+00
DAV:  14    -0.484975911423E+03   -0.12344E-01   -0.10484E-01 11480   0.346E+00    0.530E+00
DAV:  15    -0.484986805204E+03   -0.10894E-01   -0.31070E-02 11560   0.422E+00    0.387E+00
DAV:  16    -0.484991708392E+03   -0.49032E-02   -0.40786E-02 11488   0.516E+00    0.247E+00
DAV:  17    -0.484987645852E+03    0.40625E-02   -0.17077E-02 11648   0.242E+00    0.177E+00
DAV:  18    -0.484988327230E+03   -0.68138E-03   -0.51480E-03 11648   0.181E+00    0.111E+00
DAV:  19    -0.484986798450E+03    0.15288E-02   -0.11080E-02 11544   0.313E+00    0.185E-01
DAV:  20    -0.484988010638E+03   -0.12122E-02   -0.10113E-02 11648   0.125E+00    0.213E-01
DAV:  21    -0.484988529630E+03   -0.51899E-03   -0.11488E-03 11552   0.706E-01    0.266E-01
DAV:  22    -0.484989325280E+03   -0.79565E-03   -0.10072E-03  9616   0.971E-01    0.256E-01
DAV:  23    -0.484989822552E+03   -0.49727E-03   -0.17286E-03  9528   0.152E+00    0.268E-01
DAV:  24    -0.484990133726E+03   -0.31117E-03   -0.10624E-03 11552   0.484E-01    0.108E-01
DAV:  25    -0.484990175704E+03   -0.41978E-04   -0.78662E-05  7152   0.153E-01    0.806E-02
DAV:  26    -0.484990296184E+03   -0.12048E-03   -0.60103E-05  5264   0.217E-01    0.423E-02
DAV:  27    -0.484990497437E+03   -0.20125E-03   -0.32731E-04  5888   0.442E-01    0.610E-02
DAV:  28    -0.484990576163E+03   -0.78725E-04   -0.13555E-04  5496   0.257E-01    0.773E-02
DAV:  29    -0.484990621231E+03   -0.45068E-04   -0.11989E-04  5960   0.277E-01    0.879E-02
DAV:  30    -0.484990649852E+03   -0.28621E-04   -0.25615E-04  7048   0.155E-01    0.717E-02
DAV:  31    -0.484990650988E+03   -0.11362E-05   -0.37803E-05  4856   0.788E-02
   1 F= -.48499065E+03 E0= -.48499065E+03  d E =-.371450E-69  mag=    -0.0001
```

Its density was then held while many empty bands were found on other meshes. ε₂ is the sum of the squared dipoles of all the vertical transitions at each energy, broadened by Gaussians of 0.1 eV, since tetrahedra need too much memory in so large a cell. This treats electrons and holes as independent, so it has no excitons, no local fields and no transitions that need a phonon. These are the optical run's main settings.

```
ENCUT = 600
NBANDS = 342
ISMEAR = 0
SIGMA = 0.1
ISPIN = 2
LDAU = True
LDAUL = -1 -1 -1 2 -1
LDAUU = 0.0 0.0 0.0 2.4 0.0
METAGGA = R2SCAN
LUSE_VDW = True
BPARAM = 11.95
CPARAM = 0.0093
ICHARG = 11
LOPTICS = True
OMEGAMAX = 120
NEDOS = 12001
CSHIFT = 1e-06
```

#### Convergence

Both meshes are moved off Γ by half a step, along each axis that has more than one point. A point that lies right on a light band's edge gives that edge too much weight, and here the edge is at Γ.

On the 4×3×1 mesh VASP's real part begins with the static tensor:

```
  frequency dependent      REAL DIELECTRIC FUNCTION (independent particle, no local field effects) density-density
     E(ev)        X           Y           Z
    0.000000    3.381001    3.684045    3.461656
```

On the 5×4×1 mesh VASP's real part begins with the static tensor:

```
  frequency dependent      REAL DIELECTRIC FUNCTION (independent particle, no local field effects) density-density
     E(ev)        X           Y           Z
    0.000000    3.385299    3.686600    3.466268
```

| Mesh | Distinct points | Bands | Complete to (eV) | Least direct gap (eV) | ε₁(0) along x | Along y | Along z | Mean |
| --- | --- | --- | --- | --- | --- | --- | --- | --- |
| 4×3×1 | 6 | 352 | 25.62 | 1.996 | 3.381 | 3.684 | 3.461 | 3.509 |
| 5×4×1 | 10 | 352 | 25.68 | 1.835 | 3.385 | 3.686 | 3.466 | 3.512 |

A run is complete up to its top band's lowest level, measured from the valence top. VASP rounds the number of bands up to suit its processors, so two meshes can have unlike numbers. The finer mesh is the one used from here on. As a check, the static limit was also summed directly from the dipoles at the mesh's points, as ε = 1 + (8π e²/V) Σ w r²/ΔE, where r² is the squared dipole as a mean over x, y and z, with e² = 14.400 eV Å, V = 595.96 Å³ and w each point's weight with its spins. That gives 3.512, against 3.513 from VASP. Up to 23 eV, where both runs are complete, this sum is 3.407 on the coarser mesh and 3.410 on the finer. The table shows how this sum and the oscillator strengths build up with the transitions' energy.

| Up to (eV) | ε₁(0) so far | Electrons' worth of strength |
| --- | --- | --- |
| 2 | 1.020 | 0.03 |
| 3 | 1.071 | 0.19 |
| 4 | 1.210 | 0.95 |
| 5 | 1.399 | 2.59 |
| 6 | 1.614 | 5.40 |
| 7 | 1.806 | 8.91 |
| 8 | 1.997 | 13.55 |
| 9 | 2.204 | 20.08 |
| 10 | 2.417 | 28.36 |
| 12 | 2.759 | 45.69 |
| 14 | 2.968 | 60.88 |
| 16 | 3.144 | 77.97 |
| 18 | 3.269 | 93.47 |
| 20 | 3.346 | 105.27 |
| 22 | 3.392 | 114.14 |
| 24 | 3.426 | 121.75 |
| 26 | 3.450 | 128.33 |
| 28 | 3.467 | 133.42 |
| 30 | 3.478 | 137.38 |
| all | 3.512 | 160.74 |

A complete set of bands would give about the cell's 334 electrons, so 173 are missing, all in transitions above 25.68 eV. One electron's strength at the energy ΔE adds (4π e² ħ²/mV)/ΔE² = 2.31 eV²/ΔE² to the static permittivity. So the permittivity here is too low, by at most 173 × 2.31/25.68² = 0.61, and by less as far as those transitions lie higher.

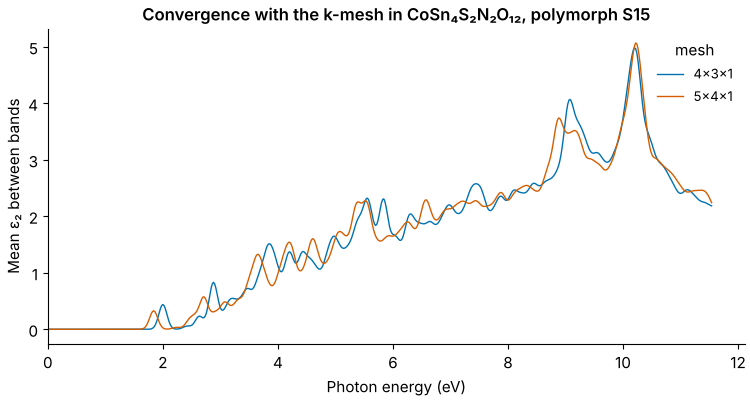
The mean ε₂ of transitions between bands on each k-mesh, as calculated, with no shift and no further smoothing.

#### The gap

The band edges were sought on the finer mesh and in a further run at the held density, at Γ and at the points where the band edges lay without a U. These are VASP's levels in eV round the gap, where the edges and the least direct gap lie.

```
 spin component 2
 k-point     2 :       0.4000    0.5000    0.0000
  band No.  band energies     occupation
    166       2.4386      1.00000
    167       3.0211      1.00000
    168       5.9105      0.00000
    169       6.1205      0.00000
 spin component 1
 k-point     3 :       0.0000    0.0000    0.0000
  band No.  band energies     occupation
    166       2.2007      1.00000
    167       2.5869      1.00000
    168       4.1466      0.00000
    169       5.3232      0.00000
 spin component 2
 k-point     3 :       0.0000    0.0000    0.0000
  band No.  band energies     occupation
    166       2.2007      1.00000
    167       2.5879      1.00000
    168       4.1471      0.00000
    169       5.3242      0.00000
```

So r²SCAN+rVV10+U has the valence top at (0.4, 0.5, 0), spin 2 and the conduction bottom at Γ, spin 1, and its gap is 4.1466 − 3.0211 = 1.126 eV. The least direct gap is 1.559 eV, at Γ, spin 2.

A semilocal functional tends to make gaps too narrow, so the levels were calculated again in the hybrid HSE06, with no U. A gap needs fewer k-points than a spectrum does. It was run at 500 eV on a 3×2×1 mesh, with the points where the band edges lay without a U added at no weight where the mesh lacks them. r²SCAN+U was run first with the same settings and no rVV10, to give the starting orbitals and a gap to compare with.

```
 spin component 1
 k-point     1 :       0.0000    0.0000    0.0000
  band No.  band energies     occupation
    166       2.2140      1.00000
    167       2.5998      1.00000
    168       4.1817      0.00000
    169       5.3540      0.00000
 k-point     2 :       0.3333    0.0000    0.0000
  band No.  band energies     occupation
    166       2.4203      1.00000
    167       2.6975      1.00000
    168       5.3662      0.00000
    169       5.8555      0.00000
 k-point     3 :       0.0000    0.5000    0.0000
  band No.  band energies     occupation
    166       2.2146      1.00000
    167       2.7375      1.00000
    168       5.8445      0.00000
    169       5.9893      0.00000
 k-point     4 :       0.3333    0.5000    0.0000
  band No.  band energies     occupation
    166       2.3824      1.00000
    167       2.9870      1.00000
    168       5.9170      0.00000
    169       6.1342      0.00000
 k-point     5 :       0.4000    0.5000    0.0000
  band No.  band energies     occupation
    166       2.4475      1.00000
    167       3.0291      1.00000
    168       5.9221      0.00000
    169       6.1359      0.00000
 spin component 2
 k-point     1 :       0.0000    0.0000    0.0000
  band No.  band energies     occupation
    166       2.2139      1.00000
    167       2.6002      1.00000
    168       4.1822      0.00000
    169       5.3551      0.00000
 k-point     2 :       0.3333    0.0000    0.0000
  band No.  band energies     occupation
    166       2.4202      1.00000
    167       2.6983      1.00000
    168       5.3686      0.00000
    169       5.8585      0.00000
 k-point     3 :       0.0000    0.5000    0.0000
  band No.  band energies     occupation
    166       2.2145      1.00000
    167       2.7388      1.00000
    168       5.8493      0.00000
    169       5.9935      0.00000
 k-point     4 :       0.3333    0.5000    0.0000
  band No.  band energies     occupation
    166       2.3799      1.00000
    167       2.9882      1.00000
    168       5.9226      0.00000
    169       6.1425      0.00000
 k-point     5 :       0.4000    0.5000    0.0000
  band No.  band energies     occupation
    166       2.4452      1.00000
    167       3.0302      1.00000
    168       5.9275      0.00000
    169       6.1357      0.00000
```

Its gap is 4.1817 − 3.0302 = 1.152 eV, and its least direct gap among these few points 1.582 eV. The hybrid then took these settings and cycles.

```
ENCUT = 500
NBANDS = 176
ISPIN = 2
GGA = PE
LHFCALC = True
HFSCREEN = 0.20787
PRECFOCK = Fast
```

```
       N       E                     dE             d eps       ncg     rms          rms(c)
DAV:   1    -0.339926076654E+03   -0.33993E+03   -0.54243E+00  6000   0.235E+01    0.159E+00
DAV:   2    -0.340008155745E+03   -0.82079E-01   -0.62448E-01  6592   0.748E+00    0.109E+00
DAV:   3    -0.340014374248E+03   -0.62185E-02   -0.68239E-02  6464   0.284E+00    0.832E-01
DAV:   4    -0.340016361943E+03   -0.19877E-02   -0.16187E-02  5408   0.996E-01    0.604E-01
DAV:   5    -0.340016937648E+03   -0.57571E-03   -0.19753E-03  2416   0.566E-01    0.453E-01
DAV:   6    -0.340017147069E+03   -0.20942E-03   -0.11028E-03  2240   0.568E-01    0.342E-01
DAV:   7    -0.340017295861E+03   -0.14879E-03   -0.96216E-04  2272   0.455E-01
   1 F= -.34001730E+03 E0= -.34001730E+03  d E =-.533186E-21  mag=     0.0000
```

These are its levels at every point that was run.

```
 spin component 1
 k-point     1 :       0.0000    0.0000    0.0000
  band No.  band energies     occupation
    166       1.4425      1.00000
    167       2.0069      1.00000
    168       4.3417      0.00000
    169       5.5974      0.00000
 k-point     2 :       0.3333    0.0000    0.0000
  band No.  band energies     occupation
    166       1.6536      1.00000
    167       2.0587      1.00000
    168       5.6057      0.00000
    169       6.1856      0.00000
 k-point     3 :       0.0000    0.5000    0.0000
  band No.  band energies     occupation
    166       1.4327      1.00000
    167       2.1439      1.00000
    168       6.1832      0.00000
    169       6.3230      0.00000
 k-point     4 :       0.3333    0.5000    0.0000
  band No.  band energies     occupation
    166       1.7399      1.00000
    167       2.3544      1.00000
    168       6.2988      0.00000
    169       6.5171      0.00000
 k-point     5 :       0.4000    0.5000    0.0000
  band No.  band energies     occupation
    166       1.8112      1.00000
    167       2.3916      1.00000
    168       6.3078      0.00000
    169       6.5480      0.00000
 spin component 2
 k-point     1 :       0.0000    0.0000    0.0000
  band No.  band energies     occupation
    166       1.4425      1.00000
    167       2.0067      1.00000
    168       4.3421      0.00000
    169       5.5983      0.00000
 k-point     2 :       0.3333    0.0000    0.0000
  band No.  band energies     occupation
    166       1.6535      1.00000
    167       2.0589      1.00000
    168       5.6078      0.00000
    169       6.1884      0.00000
 k-point     3 :       0.0000    0.5000    0.0000
  band No.  band energies     occupation
    166       1.4327      1.00000
    167       2.1449      1.00000
    168       6.1876      0.00000
    169       6.3253      0.00000
 k-point     4 :       0.3333    0.5000    0.0000
  band No.  band energies     occupation
    166       1.7391      1.00000
    167       2.3554      1.00000
    168       6.3049      0.00000
    169       6.5238      0.00000
 k-point     5 :       0.4000    0.5000    0.0000
  band No.  band energies     occupation
    166       1.8103      1.00000
    167       2.3925      1.00000
    168       6.3137      0.00000
    169       6.5475      0.00000
```

The valence top lies at (0.4, 0.5, 0) in spin 2 and the conduction bottom at Γ in spin 1, so the gap is 4.3417 − 2.3925 = 1.949 eV. Among these points the least direct gap is 2.335 eV, at Γ. At the same settings the hybrid thus changes the gap by +0.798 eV. Those settings, with no rVV10, a lower cutoff and fewer points, take the gap from r²SCAN+rVV10+U's 1.126 to 1.151 eV, which no error bar here covers. Against the gap of the spectrum's own bands, HSE06's lies 1.9492 − 1.1255 = 0.8237 eV higher. Moving all their empty levels up by that puts their least direct gap at 1.559 + 0.824 = 2.38 eV.

These are the gaps within each spin, from the levels of those two runs.

| Spin | r²SCAN+U (eV) | HSE06 (eV) | Change |
| --- | --- | --- | --- |
| 1 | 1.153 | 1.950 | +0.797 |
| 2 | 1.152 | 1.950 | +0.798 |

For an error bar both were run again on a 2×2×1 mesh. First r²SCAN+U, then HSE06:

```
 spin component 2
 k-point     4 :       0.5000    0.5000    0.0000
  band No.  band energies     occupation
    166       2.4805      1.00000
    167       3.0531      1.00000
    168       5.9259      0.00000
    169       6.1032      0.00000
 spin component 1
 k-point     1 :       0.0000    0.0000    0.0000
  band No.  band energies     occupation
    166       2.2079      1.00000
    167       2.5988      1.00000
    168       4.1860      0.00000
    169       5.3559      0.00000
```

```
 spin component 2
 k-point     4 :       0.5000    0.5000    0.0000
  band No.  band energies     occupation
    166       1.8468      1.00000
    167       2.4137      1.00000
    168       6.3162      0.00000
    169       6.5118      0.00000
 spin component 1
 k-point     1 :       0.0000    0.0000    0.0000
  band No.  band energies     occupation
    166       1.4351      1.00000
    167       2.0013      1.00000
    168       4.3538      0.00000
    169       5.6046      0.00000
```

Here the gaps are 4.1860 − 3.0531 = 1.133 eV and 4.3538 − 2.4137 = 1.940 eV, so the hybrid's change is +0.807 eV. HSE06's gaps on the two meshes differ by |1.9492 − 1.9401| = 0.0091 eV.

Spin–orbit coupling was left out, since without a U no p, d or f shell of arsenic or a heavier element makes up 5% of either band edge.

#### Which transitions are allowed

A transition's oscillator strength along an axis is f = ΔE |r|² / (ħ²/2m), with r the dipole between its two states, read from VASP's file WAVEDER. It is added up over degenerate levels, for one spin. ħ²/2m is 3.810 eV Å². Here and below, physical constants are CODATA's. V1 is the highest filled band and C1 the lowest empty one. Here a transition counts as allowed if f reaches 0.05 along some axis, as forbidden if it stays under 0.001, and as weak in between. These are the lowest at the points of the further run, among those from at most the 11 highest filled bands to at most the 7 lowest empty ones, with r²SCAN+rVV10+U's own energies.

At (0.1, 0.125, 0):

| ΔE (eV) | Spin | From | To | r² along x, y, z (Å²) | f along x | f along y | f along z | Kind |
| --- | --- | --- | --- | --- | --- | --- | --- | --- |
| 1.835 | 1 | V1 (Co d 56%, S p 21% and O p 13%) | C1 (Sn s 38%, O s 24% and O p 24%) | 0.1171, 0.1189, 0.2572 | 0.0564 | 0.0573 | 0.1239 | allowed |
| 1.842 | 2 | V1 (Co d 58%, S p 20% and O p 13%) | C1 (Sn s 38%, O s 24% and O p 24%) | 0.0522, 0.0899, 0.2767 | 0.0252 | 0.0435 | 0.1338 | allowed |
| 2.240 | 1 | V2 (O p 82%) | C1 (Sn s 38%, O s 24% and O p 24%) | 0.0004, 0.0032, 0.0395 | 0.0002 | 0.0019 | 0.0232 | weak |
| 2.243 | 2 | V2 (O p 82%) | C1 (Sn s 38%, O s 24% and O p 24%) | 0.0004, 0.0025, 0.0393 | 0.0003 | 0.0014 | 0.0232 | weak |
| 2.452 | 2 | V3 (Co d 68% and O p 17%) | C1 (Sn s 38%, O s 24% and O p 24%) | 0.0343, 0.0146, 0.1355 | 0.0221 | 0.0094 | 0.0872 | allowed |
| 2.463 | 1 | V3 (Co d 70% and O p 15%) | C1 (Sn s 38%, O s 24% and O p 24%) | 0.0579, 0.0248, 0.1219 | 0.0374 | 0.0160 | 0.0788 | allowed |
| 2.586 | 1 | V4 (Co d 63% and O p 29%) | C1 (Sn s 38%, O s 24% and O p 24%) | 0.0286, 0.0079, 0.0442 | 0.0194 | 0.0053 | 0.0300 | weak |
| 2.603 | 2 | V4 (Co d 63% and O p 28%) | C1 (Sn s 38%, O s 24% and O p 24%) | 0.0623, 0.0041, 0.0484 | 0.0426 | 0.0028 | 0.0331 | weak |
| 2.707 | 1 | V5 (O p 75%) | C1 (Sn s 38%, O s 24% and O p 24%) | 0.1177, 0.0664, 0.4433 | 0.0837 | 0.0472 | 0.3150 | allowed |
| 2.711 | 2 | V5 (O p 77%) | C1 (Sn s 38%, O s 24% and O p 24%) | 0.0937, 0.0605, 0.4015 | 0.0666 | 0.0430 | 0.2857 | allowed |
| 2.834 | 1 | V6 (O p 47% and Co d 37%) | C1 (Sn s 38%, O s 24% and O p 24%) | 0.0192, 0.0403, 0.0928 | 0.0143 | 0.0300 | 0.0690 | allowed |
| 2.855 | 1 | V1 (Co d 56%, S p 21% and O p 13%) | C2 (O p 33%, Sn s 30% and O s 16%) | 0.0369, 0.0503, 0.0010 | 0.0277 | 0.0377 | 0.0008 | weak |

At (0.4, 0.5, 0):

| ΔE (eV) | Spin | From | To | r² along x, y, z (Å²) | f along x | f along y | f along z | Kind |
| --- | --- | --- | --- | --- | --- | --- | --- | --- |
| 2.885 | 1 | V1 (Co d 56%, O p 26% and S p 13%) | C1 (Co d 85%) | 0.0368, 0.0073, 0.0002 | 0.0279 | 0.0055 | 0.0001 | weak |
| 2.889 | 2 | V1 (Co d 56%, O p 26% and S p 13%) | C1 (Co d 85%) | 0.0362, 0.0073, 0.0002 | 0.0275 | 0.0055 | 0.0001 | weak |
| 3.099 | 2 | V1 (Co d 56%, O p 26% and S p 13%) | C2 (O p 47%, S p 20% and Sn s 18%) | 0.0004, 0.0005, 0.0001 | 0.0003 | 0.0004 | 0.0001 | forbidden |
| 3.101 | 1 | V1 (Co d 56%, O p 26% and S p 13%) | C2 (O p 47%, S p 20% and Sn s 18%) | 0.0002, 0.0003, 0.0001 | 0.0001 | 0.0003 | 0.0001 | forbidden |
| 3.137 | 1 | V1 (Co d 56%, O p 26% and S p 13%) | C3 (Co d 72% and O p 12%) | 0.0209, 0.0272, 0.0095 | 0.0172 | 0.0224 | 0.0078 | weak |
| 3.145 | 2 | V1 (Co d 56%, O p 26% and S p 13%) | C3 (Co d 72% and O p 12%) | 0.0212, 0.0278, 0.0092 | 0.0175 | 0.0230 | 0.0076 | weak |
| 3.360 | 1 | V1 (Co d 56%, O p 26% and S p 13%) | C4 (Co d 79%) | 0.0384, 0.0538, 0.0028 | 0.0338 | 0.0475 | 0.0024 | weak |
| 3.362 | 2 | V1 (Co d 56%, O p 26% and S p 13%) | C4 (Co d 79%) | 0.0380, 0.0530, 0.0027 | 0.0335 | 0.0468 | 0.0024 | weak |
| 3.466 | 1 | V2 (Co d 55%, O p 27% and S p 11%) | C1 (Co d 85%) | 0.0120, 0.0108, 0.0016 | 0.0109 | 0.0098 | 0.0015 | weak |
| 3.472 | 2 | V2 (Co d 55%, O p 27% and S p 11%) | C1 (Co d 85%) | 0.0118, 0.0106, 0.0017 | 0.0107 | 0.0097 | 0.0015 | weak |
| 3.510 | 1 | V3 (O p 83%) | C1 (Co d 85%) | 0.0001, 0.0001, 0.0000 | 0.0001 | 0.0001 | 0.0000 | forbidden |
| 3.516 | 2 | V3 (O p 83%) | C1 (Co d 85%) | 0.0000, 0.0001, 0.0000 | 0.0000 | 0.0001 | 0.0000 | forbidden |

At Γ:

| ΔE (eV) | Spin | From | To | r² along x, y, z (Å²) | f along x | f along y | f along z | Kind |
| --- | --- | --- | --- | --- | --- | --- | --- | --- |
| 1.559 | 2 | V1 (Co d 56%, S p 22% and O p 12%) | C1 (Sn s 40%, O s 26% and O p 20%) | 0.1067, 0.1770, 0.4103 | 0.0437 | 0.0725 | 0.1679 | allowed |
| 1.560 | 1 | V1 (Co d 56%, S p 22% and O p 12%) | C1 (Sn s 40%, O s 26% and O p 20%) | 0.1076, 0.1778, 0.4072 | 0.0441 | 0.0728 | 0.1667 | allowed |
| 1.946 | 1 | V2 (O p 82%) | C1 (Sn s 40%, O s 26% and O p 20%) | 0.0018, 0.0003, 0.0440 | 0.0009 | 0.0002 | 0.0225 | weak |
| 1.946 | 2 | V2 (O p 82%) | C1 (Sn s 40%, O s 26% and O p 20%) | 0.0018, 0.0000, 0.0439 | 0.0009 | 0.0000 | 0.0225 | weak |
| 2.172 | 1 | V3 (Co d 71% and O p 16%) | C1 (Sn s 40%, O s 26% and O p 20%) | 0.0210, 0.0076, 0.1449 | 0.0120 | 0.0043 | 0.0826 | allowed |
| 2.173 | 2 | V3 (Co d 71% and O p 16%) | C1 (Sn s 40%, O s 26% and O p 20%) | 0.0203, 0.0073, 0.1455 | 0.0116 | 0.0042 | 0.0830 | allowed |
| 2.238 | 2 | V4 (Co d 66% and O p 25%) | C1 (Sn s 40%, O s 26% and O p 20%) | 0.0880, 0.0001, 0.0506 | 0.0517 | 0.0000 | 0.0297 | allowed |
| 2.239 | 1 | V4 (Co d 67% and O p 25%) | C1 (Sn s 40%, O s 26% and O p 20%) | 0.0875, 0.0001, 0.0504 | 0.0514 | 0.0001 | 0.0296 | allowed |
| 2.424 | 1 | V5 (O p 76%) | C1 (Sn s 40%, O s 26% and O p 20%) | 0.0027, 0.0066, 0.7278 | 0.0017 | 0.0042 | 0.4630 | allowed |
| 2.424 | 2 | V5 (O p 76%) | C1 (Sn s 40%, O s 26% and O p 20%) | 0.0027, 0.0066, 0.7264 | 0.0017 | 0.0042 | 0.4622 | allowed |
| 2.601 | 1 | V6 (Co d 47%, O p 32% and S p 12%) | C1 (Sn s 40%, O s 26% and O p 20%) | 0.0000, 0.0856, 0.0666 | 0.0000 | 0.0585 | 0.0455 | allowed |
| 2.604 | 2 | V6 (Co d 47%, O p 32% and S p 12%) | C1 (Sn s 40%, O s 26% and O p 20%) | 0.0000, 0.0863, 0.0672 | 0.0000 | 0.0590 | 0.0459 | allowed |

The lowest transition, at Γ, goes from Co d 56%, S p 22% and O p 12% to Sn s 40%, O s 26% and O p 20%. It is allowed, with f = 0.168 along z.

#### The spectrum

These are rows of VASP's imaginary part, every 0.1 eV and then every 0.5, on the 5×4×1 mesh, from just under the gap, before any shift.

```
  frequency dependent IMAGINARY DIELECTRIC FUNCTION (independent particle, no local field effects) density-density
     E(ev)      X         Y         Z
    1.300000    0.000000    0.000000    0.000000
    1.400000    0.000000    0.000000    0.000000
    1.500000    0.000002    0.000003    0.000006
    1.600000    0.000663    0.000787    0.001955
    1.700000    0.027700    0.033428    0.084031
    1.800000    0.157786    0.193720    0.493221
    1.900000    0.122629    0.153287    0.395357
    2.000000    0.013011    0.016584    0.043563
    2.100000    0.000369    0.001118    0.013390
    2.200000    0.001223    0.005369    0.077983
    2.300000    0.009061    0.007882    0.088016
    2.400000    0.078887    0.035446    0.219105
    2.500000    0.188749    0.090704    0.387520
    2.600000    0.277121    0.140667    0.580763
    2.700000    0.345195    0.264812    1.121700
    2.800000    0.248977    0.291678    0.656833
    2.900000    0.281025    0.315007    0.346973
    3.000000    0.496690    0.276345    0.432164
    3.100000    0.620039    0.347419    0.464246
    3.200000    0.411682    0.391161    0.467665
    3.300000    0.538272    0.331895    0.722973
    3.400000    0.821832    0.316509    0.718434
    3.500000    1.352199    0.499816    0.921306
    3.600000    1.885446    0.842396    0.991429
    3.700000    1.758768    0.942578    1.088452
    3.800000    1.004252    0.744015    1.039013
    3.900000    0.762384    0.652299    0.874255
    4.000000    0.965205    0.802739    1.191040
    4.100000    1.189556    1.293829    1.517438
    4.200000    1.313154    1.679450    1.636985
    4.300000    1.128763    1.306612    1.329369
    4.400000    0.988948    1.114842    1.008254
    4.500000    1.564924    1.264176    0.967910
    4.600000    2.170566    1.350509    1.246131
    4.700000    1.495158    1.305906    1.318400
    4.800000    0.938998    1.246211    1.327926
    4.900000    0.999574    1.347084    1.545299
    5.000000    1.417288    1.405547    2.027062
    5.100000    1.479882    1.686978    2.030750
    5.200000    1.191934    1.921928    1.814118
    5.300000    1.162802    2.819744    1.872877
    5.400000    1.295005    3.978140    1.552172
    5.500000    1.264417    4.284948    1.305857
    5.600000    1.462430    3.403495    1.344236
    5.700000    1.577719    2.017865    1.320466
    5.800000    1.420628    1.827491    1.452082
    5.900000    1.435109    1.876385    1.618190
    6.000000    1.490261    1.762149    1.701500
    6.100000    1.636733    1.747594    1.814400
    6.200000    1.862449    1.811487    1.913993
    6.300000    1.783922    1.876127    1.955590
    6.400000    1.788613    1.836845    1.744254
    6.500000    2.243610    2.181776    1.883345
    6.600000    2.482545    2.292992    2.019429
    6.700000    2.112867    1.899342    1.984387
    6.800000    2.007939    2.002453    1.886108
    6.900000    1.997642    2.324136    1.992892
    7.000000    1.783262    2.618338    2.006570
    7.100000    1.874310    2.644500    2.098629
    7.200000    1.946567    2.581458    2.274699
    7.300000    1.826726    2.503822    2.366449
    7.400000    1.957510    2.493717    2.334762
    7.500000    2.002394    2.559993    2.134871
    7.600000    1.772722    2.632405    2.136105
    7.700000    1.914788    2.552159    2.121662
    7.800000    1.941751    3.054639    2.009493
    7.900000    1.915125    3.273016    2.053088
    8.000000    1.971702    2.920934    1.952646
    8.100000    2.040242    3.211560    1.977834
    8.200000    2.052000    3.493781    1.910124
    8.300000    2.159449    3.485619    1.969373
    8.400000    2.249500    3.261815    2.046583
    8.500000    2.134497    3.147089    2.074592
    8.600000    2.305546    3.078057    2.329208
    8.700000    2.749060    3.570587    2.380738
    8.800000    2.872970    5.029591    2.241683
    8.900000    2.834362    6.076317    2.262954
    9.000000    3.078442    5.259315    2.215150
    9.100000    2.787263    5.470505    2.272575
    9.200000    2.572207    5.621605    2.261872
    9.300000    2.593031    4.740966    2.240701
    9.400000    2.576123    4.153239    2.352091
    9.500000    2.520583    3.957982    2.444141
    9.600000    2.543247    3.662196    2.520718
    9.700000    2.522149    3.395526    2.553561
    9.800000    2.664111    3.457770    2.745375
    9.900000    2.807275    3.727830    3.315706
   10.000000    3.193353    3.931933    3.988700
   10.100000    3.808699    3.907229    5.062356
   10.200000    4.525317    3.848569    6.637686
   10.300000    4.244264    3.696472    6.069987
   10.400000    3.275079    3.608524    4.222718
   10.500000    2.800093    3.233899    3.262967
   10.600000    2.755493    3.260244    2.994814
   10.700000    2.815386    3.098315    2.762484
   10.800000    2.684969    2.980167    2.740288
   10.900000    2.443832    3.022599    2.606476
   11.000000    2.359763    2.943000    2.333036
   11.100000    2.285978    2.667082    2.358224
   11.200000    2.256693    2.594842    2.495446
   11.300000    2.271847    2.688530    2.414783
   11.400000    2.279595    2.811970    2.265825
   11.500000    2.216772    2.765400    2.002677
   12.000000    2.201802    2.268193    1.947092
   12.500000    2.409390    2.912670    2.238089
   13.000000    2.098758    1.870911    2.065155
   13.500000    2.101351    1.846748    1.949197
   14.000000    2.361038    1.974787    2.147387
   14.500000    2.164462    1.961525    2.104232
   15.000000    2.224081    1.794592    2.062179
   15.500000    2.391902    1.997076    1.918778
   16.000000    2.026667    1.851900    1.831228
   16.500000    1.748274    1.707811    1.826734
   17.000000    1.557034    1.658533    1.638214
   17.500000    1.540246    1.703860    1.566067
   18.000000    1.322664    1.474487    1.479473
   18.500000    1.287894    1.143522    1.313489
   19.000000    1.165012    1.012307    1.162445
   19.500000    1.014443    0.922925    1.099320
   20.000000    0.878530    0.774103    0.997159
   20.500000    0.830403    0.760940    0.918693
   21.000000    0.786110    0.679827    0.773056
   21.500000    0.703510    0.641517    0.782050
   22.000000    0.705347    0.569078    0.734148
   22.500000    0.663307    0.567152    0.706631
   23.000000    0.625198    0.511311    0.662979
   23.500000    0.574305    0.498106    0.629535
   24.000000    0.568715    0.463386    0.597346
```

Every transition under 30 eV was moved up by the 0.824 eV that brings the gap to HSE06's, with its dipole kept, and ε₁ was found again. That takes the mean static permittivity from 3.51 to 3.28, with principal values from 3.16 to 3.44.

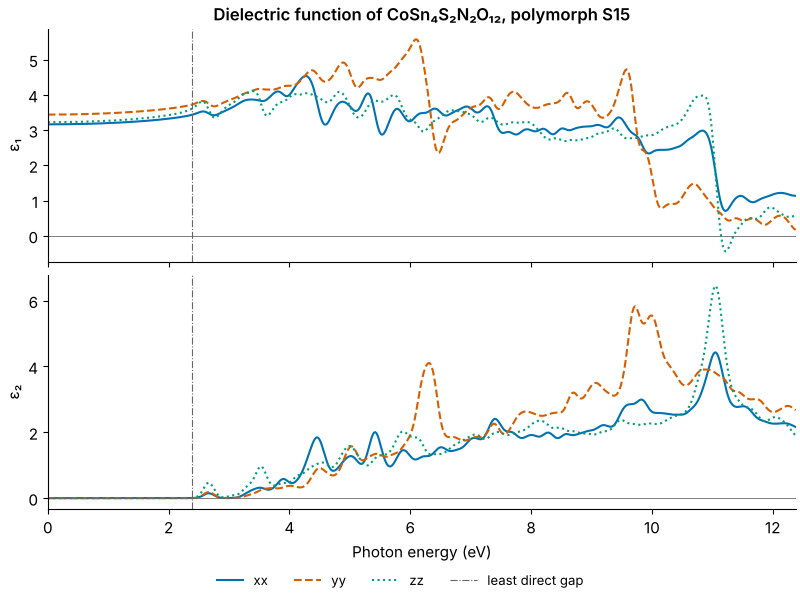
The real (top) and imaginary (bottom) diagonal parts of the dielectric tensor from independent transitions in r²SCAN+rVV10+U, moved up by 0.82 eV to HSE06's gap, smoothed by 0.05 eV.

The table gives the tensor that results, in the axes above, each value as a mean over 0.02 eV. The complex index is n + ik = √ε, the absorption coefficient is α = 4πk/λ, and the reflectance face on is |(√ε − 1)/(√ε + 1)|². In the table n, k and α are those of the mean of the tensor's diagonal, and R is the mean over its three principal polarisations.

| Energy (eV) | ε₁ xx | ε₁ yy | ε₁ zz | ε₁ xy | ε₁ xz | ε₁ yz | ε₂ xx | ε₂ yy | ε₂ zz | ε₂ xy | ε₂ xz | ε₂ yz | n | k | α (1/µm) | R (%) |
| --- | --- | --- | --- | --- | --- | --- | --- | --- | --- | --- | --- | --- | --- | --- | --- | --- |
| 0.0 | 3.16 | 3.44 | 3.22 | 0.00 | -0.02 | 0.01 | 0.00 | 0.00 | 0.00 | 0.00 | 0.00 | 0.00 | 1.810 | 0.000 | 0.00 | 8.3 |
| 0.5 | 3.17 | 3.45 | 3.23 | 0.00 | -0.02 | 0.01 | 0.00 | 0.00 | 0.00 | 0.00 | 0.00 | 0.00 | 1.812 | 0.000 | 0.00 | 8.3 |
| 1.0 | 3.20 | 3.48 | 3.26 | 0.00 | -0.02 | 0.01 | 0.00 | 0.00 | 0.00 | 0.00 | 0.00 | 0.00 | 1.820 | 0.000 | 0.00 | 8.5 |
| 1.4 | 3.23 | 3.51 | 3.31 | 0.00 | -0.02 | 0.01 | 0.00 | 0.00 | 0.00 | 0.00 | 0.00 | 0.00 | 1.831 | 0.000 | 0.00 | 8.6 |
| 1.5 | 3.25 | 3.53 | 3.32 | 0.00 | -0.02 | 0.01 | 0.00 | 0.00 | 0.00 | 0.00 | 0.00 | 0.00 | 1.834 | 0.000 | 0.00 | 8.7 |
| 1.6 | 3.26 | 3.54 | 3.34 | 0.00 | -0.02 | 0.01 | 0.00 | 0.00 | 0.00 | 0.00 | 0.00 | 0.00 | 1.838 | 0.000 | 0.00 | 8.7 |
| 1.7 | 3.27 | 3.55 | 3.36 | 0.00 | -0.02 | 0.01 | 0.00 | 0.00 | 0.00 | 0.00 | 0.00 | 0.00 | 1.842 | 0.000 | 0.00 | 8.8 |
| 1.8 | 3.29 | 3.57 | 3.38 | 0.00 | -0.03 | 0.01 | 0.00 | 0.00 | 0.00 | 0.00 | 0.00 | 0.00 | 1.847 | 0.000 | 0.00 | 8.8 |
| 1.9 | 3.30 | 3.59 | 3.40 | 0.00 | -0.03 | 0.01 | 0.00 | 0.00 | 0.00 | 0.00 | 0.00 | 0.00 | 1.852 | 0.000 | 0.00 | 8.9 |
| 2.0 | 3.32 | 3.61 | 3.42 | 0.00 | -0.03 | 0.01 | 0.00 | 0.00 | 0.00 | 0.00 | 0.00 | 0.00 | 1.858 | 0.000 | 0.00 | 9.0 |
| 2.1 | 3.34 | 3.63 | 3.45 | 0.00 | -0.03 | 0.01 | 0.00 | 0.00 | 0.00 | 0.00 | 0.00 | 0.00 | 1.865 | 0.000 | 0.00 | 9.1 |
| 2.2 | 3.37 | 3.66 | 3.49 | 0.00 | -0.04 | 0.01 | 0.00 | 0.00 | 0.00 | 0.00 | 0.00 | 0.00 | 1.872 | 0.000 | 0.00 | 9.2 |
| 2.3 | 3.40 | 3.69 | 3.54 | 0.00 | -0.05 | 0.01 | 0.00 | 0.00 | 0.00 | 0.00 | 0.00 | 0.00 | 1.882 | 0.000 | 0.00 | 9.4 |
| 2.4 | 3.44 | 3.73 | 3.61 | 0.00 | -0.07 | 0.01 | 0.00 | 0.00 | 0.00 | 0.00 | 0.00 | 0.00 | 1.895 | 0.000 | 0.00 | 9.6 |
| 2.5 | 3.50 | 3.80 | 3.76 | 0.00 | -0.12 | 0.01 | 0.01 | 0.02 | 0.04 | 0.00 | -0.02 | 0.00 | 1.920 | 0.006 | 0.15 | 9.9 |
| 2.6 | 3.55 | 3.85 | 3.86 | 0.00 | -0.15 | 0.01 | 0.12 | 0.15 | 0.38 | 0.00 | -0.18 | 0.00 | 1.938 | 0.056 | 1.48 | 10.2 |
| 2.7 | 3.42 | 3.68 | 3.38 | 0.00 | 0.09 | 0.01 | 0.16 | 0.20 | 0.50 | 0.00 | -0.23 | 0.00 | 1.870 | 0.076 | 2.09 | 9.3 |
| 2.8 | 3.43 | 3.68 | 3.35 | 0.00 | 0.13 | 0.01 | 0.03 | 0.04 | 0.09 | 0.00 | -0.04 | 0.00 | 1.867 | 0.014 | 0.39 | 9.1 |
| 2.9 | 3.52 | 3.78 | 3.57 | 0.00 | 0.06 | 0.01 | 0.00 | 0.00 | 0.01 | 0.00 | 0.00 | 0.00 | 1.904 | 0.001 | 0.03 | 9.7 |
| 3.0 | 3.60 | 3.85 | 3.72 | 0.00 | 0.03 | 0.01 | 0.00 | 0.00 | 0.06 | 0.00 | 0.00 | 0.00 | 1.929 | 0.006 | 0.17 | 10.1 |
| 3.1 | 3.68 | 3.91 | 3.80 | 0.00 | 0.01 | 0.01 | 0.00 | 0.01 | 0.09 | 0.00 | 0.00 | 0.00 | 1.949 | 0.009 | 0.27 | 10.3 |
| 3.2 | 3.80 | 4.00 | 3.99 | 0.00 | -0.02 | 0.01 | 0.05 | 0.02 | 0.16 | 0.00 | -0.02 | 0.00 | 1.983 | 0.020 | 0.65 | 10.9 |
| 3.3 | 3.87 | 4.07 | 4.04 | 0.00 | -0.04 | 0.01 | 0.17 | 0.08 | 0.38 | 0.00 | -0.08 | 0.00 | 1.999 | 0.053 | 1.77 | 11.1 |
| 3.4 | 3.87 | 4.12 | 4.13 | 0.00 | 0.03 | 0.01 | 0.26 | 0.13 | 0.51 | 0.00 | -0.16 | 0.00 | 2.011 | 0.075 | 2.59 | 11.4 |
| 3.5 | 3.84 | 4.19 | 3.98 | 0.01 | 0.13 | 0.02 | 0.33 | 0.23 | 1.04 | 0.00 | -0.15 | -0.01 | 2.005 | 0.134 | 4.74 | 11.5 |
| 3.6 | 3.81 | 4.14 | 3.31 | 0.00 | 0.23 | 0.02 | 0.27 | 0.29 | 0.80 | 0.01 | -0.08 | 0.00 | 1.941 | 0.116 | 4.23 | 10.4 |
| 3.7 | 3.99 | 4.15 | 3.53 | 0.00 | 0.25 | 0.02 | 0.25 | 0.32 | 0.36 | 0.00 | 0.03 | 0.00 | 1.974 | 0.078 | 2.93 | 10.8 |
| 3.8 | 4.13 | 4.16 | 3.76 | 0.00 | 0.26 | 0.02 | 0.43 | 0.28 | 0.40 | 0.00 | 0.16 | 0.00 | 2.007 | 0.092 | 3.55 | 11.3 |
| 3.9 | 4.00 | 4.25 | 3.80 | 0.00 | 0.09 | 0.02 | 0.64 | 0.33 | 0.48 | 0.00 | 0.29 | 0.00 | 2.008 | 0.120 | 4.76 | 11.4 |
| 4.0 | 3.95 | 4.26 | 3.93 | 0.00 | -0.02 | 0.01 | 0.44 | 0.39 | 0.44 | 0.00 | 0.19 | 0.00 | 2.015 | 0.105 | 4.26 | 11.5 |
| 4.1 | 4.26 | 4.27 | 4.04 | 0.00 | -0.05 | 0.01 | 0.48 | 0.35 | 0.67 | 0.00 | 0.22 | 0.00 | 2.051 | 0.122 | 5.06 | 12.0 |
| 4.2 | 4.48 | 4.42 | 3.99 | 0.00 | -0.21 | 0.01 | 0.72 | 0.31 | 0.71 | -0.01 | 0.13 | 0.00 | 2.078 | 0.140 | 5.94 | 12.5 |
| 4.3 | 4.57 | 4.64 | 4.07 | 0.01 | -0.14 | 0.01 | 1.22 | 0.43 | 0.87 | 0.00 | -0.10 | 0.00 | 2.113 | 0.199 | 8.68 | 13.2 |
| 4.4 | 4.26 | 4.73 | 3.99 | 0.00 | 0.05 | 0.01 | 1.78 | 0.76 | 0.98 | 0.01 | -0.02 | -0.01 | 2.099 | 0.279 | 12.46 | 13.4 |
| 4.5 | 3.41 | 4.47 | 3.91 | 0.00 | -0.06 | 0.01 | 1.88 | 0.96 | 1.08 | 0.00 | 0.00 | -0.02 | 2.009 | 0.325 | 14.84 | 12.5 |
| 4.6 | 3.06 | 4.34 | 3.77 | 0.00 | 0.08 | 0.02 | 1.18 | 0.79 | 1.08 | 0.00 | -0.08 | -0.01 | 1.948 | 0.261 | 12.17 | 11.1 |
| 4.7 | 3.43 | 4.48 | 3.83 | 0.01 | 0.11 | 0.03 | 0.78 | 0.68 | 0.89 | 0.00 | 0.08 | -0.01 | 1.988 | 0.197 | 9.37 | 11.3 |
| 4.8 | 3.77 | 4.79 | 4.13 | 0.01 | 0.03 | 0.02 | 0.90 | 0.73 | 1.09 | 0.01 | 0.06 | 0.00 | 2.068 | 0.219 | 10.64 | 12.6 |
| 4.9 | 3.82 | 4.98 | 4.02 | -0.01 | 0.11 | 0.02 | 1.14 | 1.17 | 1.45 | 0.02 | 0.07 | 0.00 | 2.089 | 0.300 | 14.88 | 13.2 |
| 5.0 | 3.69 | 4.67 | 3.68 | -0.01 | 0.11 | 0.03 | 1.31 | 1.63 | 1.64 | 0.00 | 0.24 | 0.00 | 2.037 | 0.375 | 19.00 | 13.0 |
| 5.1 | 3.48 | 4.12 | 3.34 | 0.00 | -0.13 | 0.03 | 1.20 | 1.44 | 1.40 | 0.00 | 0.33 | 0.00 | 1.940 | 0.347 | 17.95 | 11.5 |
| 5.2 | 3.74 | 4.34 | 3.37 | 0.00 | -0.33 | 0.04 | 0.96 | 1.08 | 1.08 | 0.00 | 0.13 | 0.00 | 1.971 | 0.264 | 13.90 | 11.4 |
| 5.3 | 4.16 | 4.49 | 3.68 | -0.01 | -0.29 | 0.04 | 1.38 | 1.25 | 0.94 | -0.01 | -0.14 | 0.02 | 2.048 | 0.290 | 15.60 | 12.6 |
| 5.4 | 3.65 | 4.49 | 3.87 | 0.01 | 0.01 | 0.02 | 2.16 | 1.34 | 1.19 | -0.01 | -0.30 | 0.03 | 2.037 | 0.384 | 21.02 | 13.3 |
| 5.5 | 2.77 | 4.39 | 3.79 | 0.02 | 0.24 | 0.01 | 1.68 | 1.34 | 1.31 | 0.00 | -0.03 | 0.02 | 1.946 | 0.371 | 20.70 | 11.9 |
| 5.6 | 2.98 | 4.54 | 3.85 | 0.01 | 0.11 | 0.00 | 1.00 | 1.22 | 1.31 | 0.00 | 0.17 | 0.01 | 1.969 | 0.299 | 16.97 | 11.5 |
| 5.7 | 3.48 | 4.69 | 4.00 | 0.02 | -0.06 | 0.00 | 0.93 | 1.33 | 1.47 | 0.00 | 0.14 | -0.01 | 2.038 | 0.306 | 17.68 | 12.5 |
| 5.8 | 3.66 | 4.87 | 3.96 | 0.02 | -0.04 | 0.01 | 1.33 | 1.37 | 1.93 | 0.00 | 0.03 | -0.02 | 2.074 | 0.372 | 21.86 | 13.5 |
| 5.9 | 3.35 | 5.10 | 3.47 | 0.03 | -0.01 | 0.02 | 1.51 | 1.63 | 2.05 | 0.00 | 0.05 | -0.03 | 2.038 | 0.424 | 25.38 | 13.4 |
| 6.0 | 3.20 | 5.32 | 3.27 | 0.04 | 0.01 | 0.05 | 1.26 | 1.86 | 1.85 | 0.01 | 0.02 | -0.03 | 2.024 | 0.410 | 24.91 | 13.0 |
| 6.1 | 3.42 | 5.70 | 3.23 | 0.05 | 0.05 | 0.05 | 1.14 | 2.58 | 1.87 | 0.03 | 0.09 | -0.01 | 2.078 | 0.448 | 27.69 | 13.9 |
| 6.2 | 3.49 | 5.14 | 2.88 | 0.04 | 0.01 | 0.06 | 1.29 | 3.77 | 1.68 | 0.05 | 0.10 | 0.00 | 2.035 | 0.552 | 34.66 | 14.1 |
| 6.3 | 3.50 | 4.02 | 3.09 | 0.03 | 0.03 | 0.08 | 1.25 | 4.18 | 1.30 | 0.08 | 0.12 | 0.03 | 1.966 | 0.571 | 36.45 | 13.8 |
| 6.4 | 3.65 | 2.49 | 3.27 | -0.03 | 0.00 | 0.03 | 1.39 | 3.79 | 1.35 | 0.11 | 0.19 | 0.08 | 1.864 | 0.584 | 37.85 | 13.7 |
| 6.5 | 3.51 | 2.31 | 3.37 | -0.07 | -0.08 | -0.01 | 1.59 | 2.24 | 1.32 | 0.04 | 0.19 | 0.04 | 1.813 | 0.474 | 31.20 | 11.4 |
| 6.6 | 3.38 | 2.99 | 3.53 | -0.04 | -0.11 | 0.00 | 1.46 | 1.82 | 1.41 | 0.02 | 0.16 | 0.02 | 1.864 | 0.419 | 28.03 | 11.1 |
| 6.7 | 3.51 | 3.24 | 3.57 | -0.03 | -0.12 | 0.00 | 1.42 | 1.88 | 1.59 | 0.02 | 0.14 | 0.01 | 1.904 | 0.428 | 29.06 | 11.7 |
| 6.8 | 3.56 | 3.30 | 3.54 | -0.02 | -0.17 | 0.02 | 1.48 | 1.79 | 1.68 | 0.02 | 0.15 | 0.00 | 1.911 | 0.432 | 29.74 | 11.8 |
| 6.9 | 3.68 | 3.50 | 3.50 | -0.03 | -0.21 | 0.02 | 1.57 | 1.74 | 1.80 | 0.03 | 0.08 | 0.02 | 1.937 | 0.439 | 30.73 | 12.2 |
| 7.0 | 3.64 | 3.64 | 3.45 | -0.04 | -0.21 | 0.00 | 1.82 | 1.79 | 1.88 | 0.02 | -0.01 | 0.01 | 1.949 | 0.469 | 33.30 | 12.6 |
| 7.1 | 3.46 | 3.67 | 3.28 | -0.04 | -0.10 | 0.01 | 1.83 | 1.88 | 1.97 | 0.02 | -0.10 | 0.01 | 1.927 | 0.491 | 35.34 | 12.5 |
| 7.2 | 3.59 | 3.78 | 3.20 | -0.04 | 0.06 | 0.01 | 1.76 | 1.81 | 1.78 | 0.01 | -0.02 | 0.00 | 1.933 | 0.461 | 33.67 | 12.3 |
| 7.3 | 3.74 | 4.01 | 3.39 | -0.03 | 0.06 | 0.02 | 2.12 | 2.07 | 1.84 | 0.00 | 0.19 | -0.01 | 1.992 | 0.504 | 37.31 | 13.4 |
| 7.4 | 3.28 | 3.68 | 3.30 | -0.03 | -0.15 | 0.03 | 2.50 | 2.35 | 2.01 | 0.00 | 0.29 | 0.01 | 1.941 | 0.590 | 44.23 | 13.8 |
| 7.5 | 2.87 | 3.56 | 3.15 | -0.03 | -0.30 | 0.02 | 2.19 | 1.96 | 2.00 | -0.01 | 0.15 | 0.02 | 1.870 | 0.548 | 41.65 | 12.5 |
| 7.6 | 2.97 | 3.96 | 3.16 | -0.02 | -0.31 | 0.01 | 1.99 | 1.94 | 1.89 | 0.00 | 0.06 | 0.01 | 1.903 | 0.511 | 39.33 | 12.5 |
| 7.7 | 2.89 | 4.13 | 3.24 | -0.02 | -0.32 | 0.02 | 2.03 | 2.25 | 1.97 | 0.00 | -0.06 | 0.01 | 1.926 | 0.541 | 42.19 | 13.0 |
| 7.8 | 2.88 | 4.00 | 3.20 | -0.02 | -0.21 | 0.02 | 1.81 | 2.56 | 2.01 | 0.01 | -0.14 | 0.01 | 1.915 | 0.556 | 43.96 | 12.9 |
| 7.9 | 3.04 | 3.79 | 3.24 | -0.03 | -0.15 | 0.01 | 1.85 | 2.64 | 2.07 | 0.01 | -0.08 | 0.01 | 1.918 | 0.570 | 45.64 | 13.1 |
| 8.0 | 3.00 | 3.65 | 3.22 | -0.04 | -0.20 | 0.01 | 1.94 | 2.60 | 2.23 | 0.00 | -0.12 | 0.00 | 1.907 | 0.592 | 47.98 | 13.3 |
| 8.1 | 2.94 | 3.62 | 3.04 | -0.04 | -0.12 | 0.03 | 1.86 | 2.53 | 2.36 | 0.00 | -0.22 | -0.01 | 1.885 | 0.596 | 48.90 | 13.1 |
| 8.2 | 3.08 | 3.69 | 2.84 | -0.04 | 0.02 | 0.04 | 1.91 | 2.48 | 2.35 | -0.02 | -0.19 | 0.00 | 1.886 | 0.596 | 49.50 | 13.2 |
| 8.3 | 2.92 | 3.74 | 2.70 | -0.02 | 0.11 | 0.03 | 2.03 | 2.56 | 2.18 | -0.02 | -0.07 | 0.02 | 1.867 | 0.605 | 50.87 | 13.0 |
| 8.4 | 2.87 | 3.76 | 2.80 | -0.02 | 0.02 | 0.02 | 1.81 | 2.61 | 2.11 | -0.01 | 0.07 | 0.02 | 1.866 | 0.583 | 49.63 | 12.7 |
| 8.5 | 3.09 | 3.85 | 2.70 | -0.01 | -0.04 | 0.01 | 1.86 | 2.56 | 2.16 | -0.01 | -0.02 | 0.02 | 1.885 | 0.582 | 50.12 | 12.9 |
| 8.6 | 2.98 | 4.16 | 2.69 | -0.01 | 0.08 | 0.01 | 1.97 | 2.89 | 2.02 | 0.00 | 0.02 | 0.00 | 1.907 | 0.601 | 52.41 | 13.3 |
| 8.7 | 3.03 | 3.74 | 2.73 | -0.01 | 0.01 | 0.03 | 1.89 | 3.32 | 2.05 | 0.00 | 0.16 | 0.00 | 1.891 | 0.640 | 56.43 | 13.6 |
| 8.8 | 3.08 | 3.58 | 2.70 | -0.02 | -0.07 | 0.02 | 1.96 | 2.97 | 1.97 | 0.02 | 0.14 | 0.00 | 1.870 | 0.615 | 54.84 | 13.1 |
| 8.9 | 3.11 | 3.86 | 2.77 | -0.04 | -0.12 | 0.03 | 2.02 | 3.11 | 1.97 | 0.00 | 0.15 | -0.01 | 1.905 | 0.621 | 56.03 | 13.5 |
| 9.0 | 3.10 | 3.76 | 2.79 | -0.03 | -0.18 | 0.04 | 2.05 | 3.45 | 1.93 | -0.02 | 0.10 | 0.00 | 1.907 | 0.649 | 59.23 | 13.9 |
| 9.1 | 3.17 | 3.42 | 2.91 | -0.01 | -0.14 | 0.03 | 2.12 | 3.53 | 1.95 | 0.00 | 0.06 | -0.01 | 1.901 | 0.667 | 61.48 | 14.1 |
| 9.2 | 3.08 | 3.33 | 2.91 | -0.02 | -0.16 | 0.04 | 2.25 | 3.29 | 2.04 | 0.01 | 0.10 | 0.00 | 1.886 | 0.670 | 62.44 | 14.0 |
| 9.3 | 3.08 | 3.45 | 3.00 | -0.03 | -0.20 | 0.05 | 2.15 | 3.17 | 2.04 | 0.01 | 0.09 | -0.01 | 1.896 | 0.647 | 60.94 | 13.8 |
| 9.4 | 3.34 | 3.82 | 3.08 | -0.03 | -0.21 | 0.07 | 2.23 | 3.06 | 2.27 | 0.01 | 0.06 | 0.00 | 1.956 | 0.644 | 61.34 | 14.5 |
| 9.5 | 3.36 | 4.44 | 2.83 | -0.05 | -0.21 | 0.07 | 2.67 | 3.42 | 2.42 | 0.01 | 0.08 | 0.01 | 2.010 | 0.705 | 67.89 | 15.8 |
| 9.6 | 3.04 | 4.93 | 2.75 | -0.06 | -0.28 | 0.06 | 2.87 | 4.60 | 2.25 | -0.01 | 0.05 | 0.02 | 2.049 | 0.790 | 76.89 | 17.0 |
| 9.7 | 2.88 | 3.66 | 2.77 | -0.04 | -0.24 | 0.05 | 2.83 | 6.10 | 2.27 | -0.03 | -0.01 | 0.02 | 1.994 | 0.936 | 92.00 | 18.2 |
| 9.8 | 2.76 | 2.36 | 2.79 | -0.01 | -0.25 | 0.06 | 3.02 | 5.40 | 2.21 | -0.03 | 0.01 | 0.00 | 1.879 | 0.943 | 93.67 | 18.0 |
| 9.9 | 2.30 | 2.47 | 2.86 | 0.00 | -0.21 | 0.08 | 2.90 | 5.28 | 2.26 | 0.02 | -0.01 | 0.02 | 1.852 | 0.939 | 94.27 | 17.7 |
| 10.0 | 2.37 | 1.72 | 2.84 | -0.05 | -0.25 | 0.07 | 2.58 | 5.69 | 2.27 | 0.03 | 0.06 | 0.03 | 1.805 | 0.973 | 98.60 | 18.1 |
| 10.1 | 2.44 | 0.76 | 2.92 | -0.06 | -0.29 | 0.08 | 2.59 | 5.03 | 2.24 | 0.01 | 0.04 | 0.02 | 1.719 | 0.956 | 97.89 | 18.2 |
| 10.2 | 2.44 | 0.82 | 3.06 | -0.06 | -0.35 | 0.09 | 2.57 | 4.22 | 2.32 | -0.01 | 0.06 | 0.01 | 1.703 | 0.892 | 92.19 | 17.2 |
| 10.3 | 2.44 | 0.91 | 3.10 | -0.05 | -0.39 | 0.13 | 2.54 | 4.02 | 2.43 | -0.01 | 0.03 | 0.04 | 1.709 | 0.877 | 91.52 | 16.9 |
| 10.4 | 2.51 | 0.89 | 3.15 | -0.07 | -0.47 | 0.11 | 2.54 | 3.73 | 2.51 | 0.01 | 0.06 | 0.07 | 1.708 | 0.857 | 90.30 | 16.7 |
| 10.5 | 2.56 | 1.07 | 3.29 | -0.11 | -0.59 | 0.12 | 2.52 | 3.42 | 2.53 | 0.00 | -0.02 | 0.05 | 1.725 | 0.819 | 87.12 | 16.1 |
| 10.6 | 2.74 | 1.38 | 3.57 | -0.13 | -0.64 | 0.16 | 2.62 | 3.42 | 2.69 | -0.04 | -0.06 | 0.08 | 1.795 | 0.811 | 87.08 | 16.3 |
| 10.7 | 2.82 | 1.52 | 3.93 | -0.12 | -0.88 | 0.17 | 2.78 | 3.66 | 3.15 | -0.06 | -0.09 | 0.11 | 1.867 | 0.855 | 92.75 | 17.6 |
| 10.8 | 3.00 | 1.33 | 3.95 | -0.15 | -1.16 | 0.22 | 3.08 | 3.91 | 3.83 | -0.08 | -0.40 | 0.16 | 1.911 | 0.944 | 103.29 | 19.4 |
| 10.9 | 2.97 | 1.09 | 4.03 | -0.20 | -1.37 | 0.25 | 3.64 | 3.90 | 4.71 | -0.18 | -1.01 | 0.30 | 1.948 | 1.048 | 115.74 | 21.1 |
| 11.0 | 2.46 | 0.87 | 3.12 | -0.10 | -0.84 | 0.10 | 4.39 | 3.90 | 6.36 | -0.35 | -2.12 | 0.53 | 1.934 | 1.262 | 140.74 | 23.6 |
| 11.1 | 1.19 | 0.69 | 0.53 | 0.15 | 0.66 | -0.24 | 4.42 | 3.71 | 6.45 | -0.31 | -2.07 | 0.46 | 1.693 | 1.436 | 161.57 | 25.8 |
| 11.2 | 0.61 | 0.52 | -0.61 | 0.18 | 1.12 | -0.29 | 3.48 | 3.66 | 4.60 | -0.12 | -1.09 | 0.24 | 1.430 | 1.369 | 155.39 | 25.9 |
| 11.3 | 0.86 | 0.40 | -0.21 | 0.13 | 0.96 | -0.26 | 2.85 | 3.30 | 3.38 | -0.06 | -0.53 | 0.13 | 1.331 | 1.193 | 136.68 | 22.9 |
| 11.4 | 1.10 | 0.54 | 0.17 | 0.11 | 0.78 | -0.23 | 2.75 | 3.25 | 3.05 | -0.05 | -0.33 | 0.09 | 1.357 | 1.113 | 128.60 | 20.9 |
| 11.5 | 1.15 | 0.40 | 0.37 | 0.10 | 0.70 | -0.21 | 2.80 | 3.15 | 2.80 | -0.03 | -0.15 | 0.02 | 1.347 | 1.084 | 126.31 | 20.3 |
| 11.6 | 0.98 | 0.47 | 0.53 | 0.08 | 0.54 | -0.15 | 2.74 | 2.99 | 2.75 | -0.01 | -0.01 | 0.00 | 1.334 | 1.059 | 124.53 | 19.3 |
| 11.7 | 0.94 | 0.51 | 0.47 | 0.05 | 0.36 | -0.13 | 2.50 | 3.01 | 2.66 | -0.02 | 0.03 | 0.00 | 1.310 | 1.039 | 123.27 | 18.6 |
| 11.8 | 1.06 | 0.35 | 0.52 | 0.06 | 0.25 | -0.10 | 2.36 | 2.99 | 2.38 | -0.02 | -0.03 | -0.01 | 1.284 | 1.004 | 120.04 | 17.7 |
| 11.9 | 1.10 | 0.29 | 0.78 | 0.05 | 0.23 | -0.09 | 2.31 | 2.72 | 2.32 | -0.01 | -0.07 | 0.01 | 1.280 | 0.956 | 115.31 | 16.5 |
| 12.0 | 1.17 | 0.47 | 0.82 | 0.04 | 0.21 | -0.11 | 2.26 | 2.59 | 2.47 | -0.02 | -0.12 | 0.01 | 1.303 | 0.936 | 113.89 | 15.9 |
| 12.1 | 1.22 | 0.59 | 0.66 | 0.05 | 0.24 | -0.10 | 2.26 | 2.66 | 2.45 | -0.03 | -0.12 | -0.03 | 1.306 | 0.940 | 115.33 | 16.0 |
| 12.2 | 1.21 | 0.53 | 0.57 | 0.06 | 0.24 | -0.06 | 2.28 | 2.79 | 2.31 | -0.02 | -0.14 | -0.02 | 1.294 | 0.951 | 117.58 | 16.3 |
| 12.3 | 1.14 | 0.30 | 0.51 | 0.04 | 0.29 | -0.06 | 2.24 | 2.80 | 2.08 | 0.00 | -0.11 | 0.00 | 1.248 | 0.952 | 118.69 | 16.6 |
| 12.5 | 1.25 | 0.18 | 0.90 | 0.04 | 0.22 | -0.08 | 2.05 | 2.22 | 1.76 | -0.03 | -0.02 | 0.02 | 1.210 | 0.831 | 105.22 | 13.9 |
| 13.0 | 1.34 | 0.40 | 1.29 | 0.08 | 0.36 | -0.04 | 2.11 | 1.92 | 1.95 | 0.02 | -0.12 | 0.01 | 1.274 | 0.783 | 103.20 | 12.8 |
| 13.5 | 1.09 | -0.06 | 0.89 | -0.11 | 0.25 | -0.05 | 3.03 | 2.64 | 2.63 | 0.26 | 0.32 | 0.02 | 1.319 | 1.048 | 143.37 | 19.1 |
| 14.0 | 1.09 | 0.54 | 0.85 | -0.01 | -0.04 | -0.01 | 2.04 | 1.90 | 1.82 | 0.01 | 0.09 | -0.01 | 1.207 | 0.795 | 112.87 | 12.5 |
| 14.5 | 1.18 | 0.64 | 1.03 | 0.01 | -0.05 | -0.02 | 2.29 | 1.87 | 2.02 | -0.01 | 0.01 | -0.01 | 1.268 | 0.811 | 119.21 | 12.7 |
| 15.0 | 0.86 | 0.67 | 0.89 | 0.00 | -0.02 | 0.00 | 2.31 | 2.03 | 2.09 | -0.01 | 0.01 | -0.01 | 1.245 | 0.861 | 130.90 | 13.9 |
| 15.5 | 0.86 | 0.29 | 0.66 | -0.01 | 0.11 | 0.00 | 2.24 | 1.89 | 2.23 | 0.02 | 0.08 | 0.00 | 1.185 | 0.894 | 140.43 | 15.2 |
| 16.0 | 0.70 | 0.51 | 0.57 | -0.03 | -0.06 | -0.01 | 2.49 | 1.85 | 2.13 | 0.01 | 0.10 | -0.03 | 1.189 | 0.907 | 147.12 | 15.3 |
| 16.5 | 0.22 | 0.27 | 0.41 | 0.02 | -0.05 | -0.03 | 2.28 | 1.93 | 1.94 | 0.00 | 0.00 | 0.02 | 1.090 | 0.942 | 157.45 | 17.0 |
| 17.0 | 0.02 | 0.33 | 0.39 | 0.00 | -0.01 | -0.03 | 1.94 | 1.94 | 1.81 | 0.04 | 0.02 | -0.02 | 1.039 | 0.913 | 157.31 | 16.8 |
| 17.5 | 0.05 | 0.16 | 0.27 | 0.01 | 0.00 | 0.01 | 1.66 | 1.58 | 1.77 | 0.02 | -0.07 | -0.02 | 0.959 | 0.872 | 154.62 | 16.6 |
| 18.0 | 0.13 | 0.16 | 0.20 | 0.03 | 0.04 | 0.00 | 1.59 | 1.63 | 1.57 | -0.01 | -0.06 | 0.00 | 0.941 | 0.850 | 155.03 | 16.2 |
| 18.5 | 0.04 | -0.11 | 0.16 | 0.00 | 0.02 | 0.01 | 1.48 | 1.71 | 1.51 | -0.01 | -0.03 | -0.01 | 0.893 | 0.876 | 164.21 | 17.9 |
| 19.0 | 0.10 | -0.26 | 0.10 | 0.01 | 0.05 | -0.02 | 1.36 | 1.35 | 1.46 | -0.03 | -0.01 | -0.01 | 0.827 | 0.839 | 161.63 | 18.4 |
| 19.5 | 0.00 | -0.21 | 0.05 | 0.01 | 0.02 | 0.00 | 1.32 | 1.13 | 1.27 | 0.02 | 0.02 | -0.01 | 0.771 | 0.805 | 159.06 | 18.8 |
| 20.0 | -0.09 | -0.13 | 0.08 | -0.01 | -0.01 | 0.02 | 1.09 | 0.94 | 1.11 | -0.01 | 0.05 | 0.00 | 0.706 | 0.738 | 149.54 | 18.5 |
| 20.5 | -0.01 | -0.09 | 0.06 | 0.00 | -0.02 | 0.00 | 0.97 | 0.89 | 1.09 | 0.00 | -0.01 | 0.01 | 0.698 | 0.705 | 146.53 | 17.6 |
| 21.0 | 0.12 | 0.03 | 0.11 | 0.00 | 0.02 | -0.01 | 0.89 | 0.80 | 0.98 | -0.01 | -0.04 | 0.01 | 0.701 | 0.636 | 135.44 | 15.1 |
| 21.5 | 0.10 | 0.01 | 0.09 | 0.01 | 0.01 | 0.00 | 0.87 | 0.75 | 0.86 | 0.00 | -0.01 | 0.00 | 0.670 | 0.616 | 134.23 | 15.5 |
| 22.0 | 0.13 | 0.06 | 0.18 | -0.01 | 0.03 | 0.00 | 0.73 | 0.69 | 0.81 | 0.01 | 0.00 | 0.00 | 0.663 | 0.561 | 125.05 | 14.1 |
| 22.5 | 0.19 | 0.10 | 0.20 | 0.00 | 0.05 | 0.00 | 0.68 | 0.60 | 0.75 | 0.01 | -0.01 | 0.00 | 0.656 | 0.514 | 117.32 | 12.9 |
| 23.0 | 0.21 | 0.19 | 0.21 | 0.00 | 0.03 | 0.00 | 0.68 | 0.58 | 0.69 | 0.00 | 0.01 | 0.00 | 0.664 | 0.489 | 113.91 | 11.8 |
| 23.5 | 0.22 | 0.17 | 0.20 | 0.00 | 0.00 | -0.01 | 0.65 | 0.55 | 0.70 | 0.00 | 0.02 | 0.00 | 0.656 | 0.484 | 115.20 | 11.9 |
| 24.0 | 0.25 | 0.22 | 0.24 | 0.00 | 0.02 | 0.00 | 0.58 | 0.50 | 0.66 | 0.01 | 0.01 | 0.01 | 0.658 | 0.443 | 107.74 | 10.7 |
| 24.5 | 0.27 | 0.25 | 0.23 | -0.01 | 0.01 | 0.00 | 0.59 | 0.51 | 0.61 | 0.00 | 0.02 | 0.01 | 0.660 | 0.431 | 107.14 | 10.3 |
| 25.0 | 0.28 | 0.27 | 0.23 | 0.00 | -0.01 | 0.01 | 0.54 | 0.47 | 0.57 | 0.00 | 0.01 | 0.00 | 0.649 | 0.404 | 102.48 | 9.9 |

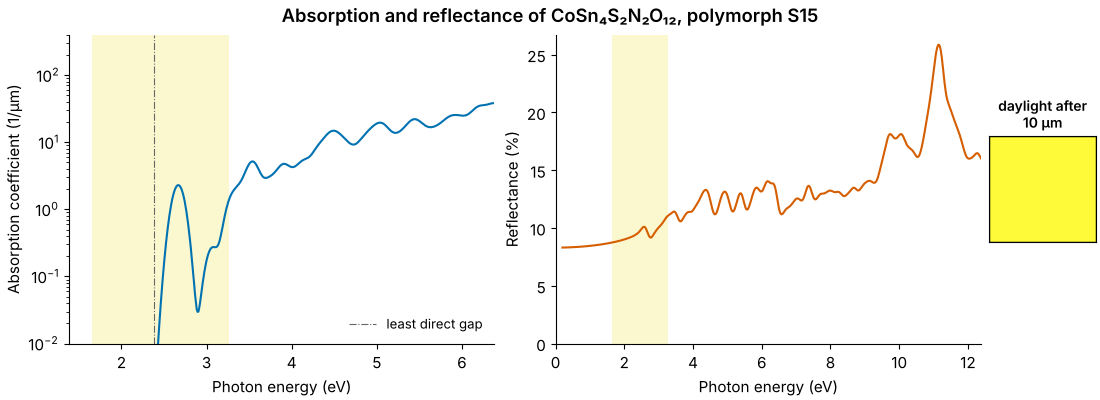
The absorption coefficient of the mean permittivity (left), and the reflectance face on as a mean over polarisations, smoothed by 0.05 eV (middle), moved up by 0.82 eV to HSE06's gap. Yellow marks the visible range. The square is the colour of daylight after 10 µm of the crystal, with no loss to reflection.

Daylight that has passed 10 µm of the crystal has the CIELAB coordinates L* 97, a* -14, b* 86, which is yellow. With no shift it has L* 56, a* 27, b* 96, which is orange. Daylight and the eye are the CIE's standards, D65 and the observer of 1931.

These are the most prominent peaks of the mean ε₂ between bands below 12 eV, after smoothing by 0.1 eV. The shares are those of the transitions within 0.25 eV of each, by the shells on which they start and end.

| Energy (eV) | ε₂ | Largest shares |
| --- | --- | --- |
| 2.66 | 0.19 | Co d → Sn s 21%, Co d → O p 15% and Co d → O s 13% |
| 4.48 | 1.15 | O p → Sn s 20%, O p → O p 17% and O p → O s 11% |
| 6.28 | 2.18 | O p → O p 25%, O p → Co d 20% and O p → Sn s 13% |
| 9.78 | 3.55 | O p → O p 19% and O p → Sn p 18% |
| 11.04 | 4.59 | O p → O p 17%, O p → Sn p 12% and O p → N p 8% |

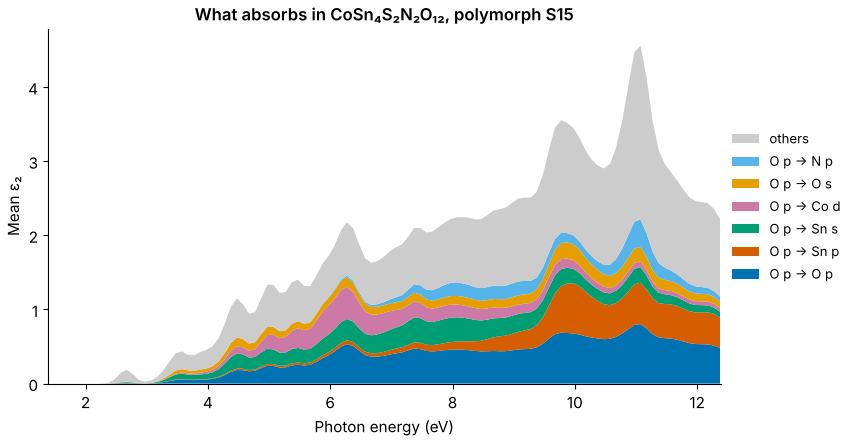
The mean ε₂, moved up by 0.82 eV to HSE06's gap, smoothed by 0.1 eV and split by the shells on which its transitions start and end. The shares are those at the coarser mesh's points, by the states' weights in the atoms' spheres.

#### Energy loss and films

A fast electron loses energy in proportion to −Im(1/ε), which peaks at a plasmon, where ε₁ passes through zero. A peak at which ε₁ stays far from zero comes from transitions between bands, and the main plasmon can lie above the range shown. Local fields, which are left out, move such peaks, and transitions above 30 eV count here only by their static part. The curve is highest near the end of its range, and isn't reliable there, since local fields can damp such a rise strongly and the calculated bands are running out.

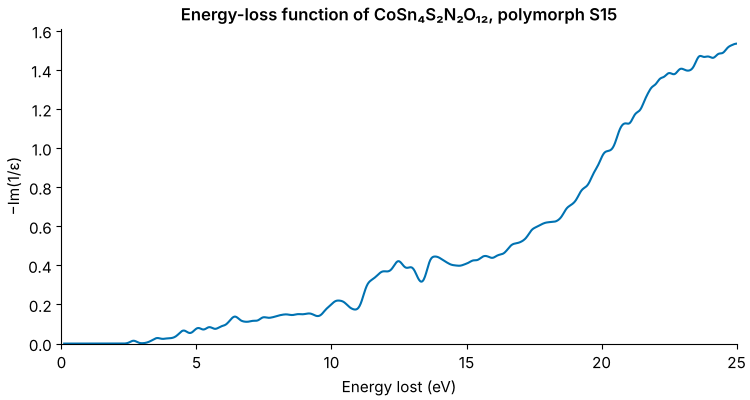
The loss function of the mean permittivity, as fast electrons would see it at small angles, moved up by 0.82 eV to HSE06's gap, smoothed by 0.1 eV.

A free-standing film of thickness d passes the share |(1 − r²) e^(iδ) / (1 − r² e^(2iδ))|² of the light, with r = (√ε − 1)/(√ε + 1) and δ = 2π √ε d/λ. The table gives it in %, for the mean permittivity.

| Wavelength (nm) | 50 nm | 200 nm | 1000 nm |
| --- | --- | --- | --- |
| 193 | 14.0 | 0.1 | 0.0 |
| 248 | 32.8 | 1.8 | 0.0 |
| 355 | 54.1 | 30.9 | 0.8 |
| 405 | 65.7 | 90.8 | 53.9 |
| 486 | 66.7 | 61.7 | 48.0 |
| 589 | 76.3 | 80.4 | 75.2 |
| 656 | 79.5 | 93.7 | 74.3 |
| 1064 | 90.3 | 77.9 | 72.1 |
| 1550 | 95.1 | 71.6 | 76.3 |
| 2500 | 98.0 | 80.1 | 72.1 |

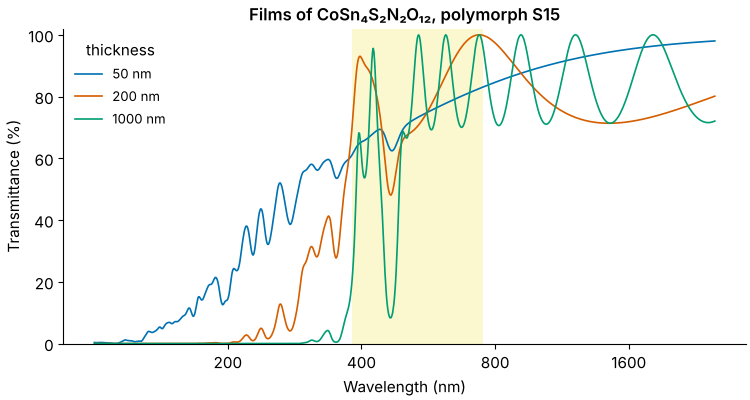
The transmittance of free-standing films of fine grains, with their interference fringes, moved up by 0.82 eV to HSE06's gap. Yellow marks the visible range.

#### Refractive index

Under the gap the principal indices are the roots of the tensor's eigenvalues, and the birefringence is the greatest less the least. The lattice's part, which lowers the index in the infrared, is left out.

| Wavelength (nm) | Least | Middle | Greatest | Mean | Birefringence |
| --- | --- | --- | --- | --- | --- |
| 589 | 1.826 | 1.862 | 1.906 | 1.865 | 0.079 |
| 656 | 1.815 | 1.845 | 1.894 | 1.851 | 0.079 |
| 1064 | 1.790 | 1.812 | 1.868 | 1.824 | 0.078 |
| 1550 | 1.783 | 1.804 | 1.861 | 1.816 | 0.078 |
| 2500 | 1.779 | 1.799 | 1.857 | 1.812 | 0.078 |
| 5000 | 1.778 | 1.797 | 1.855 | 1.810 | 0.078 |

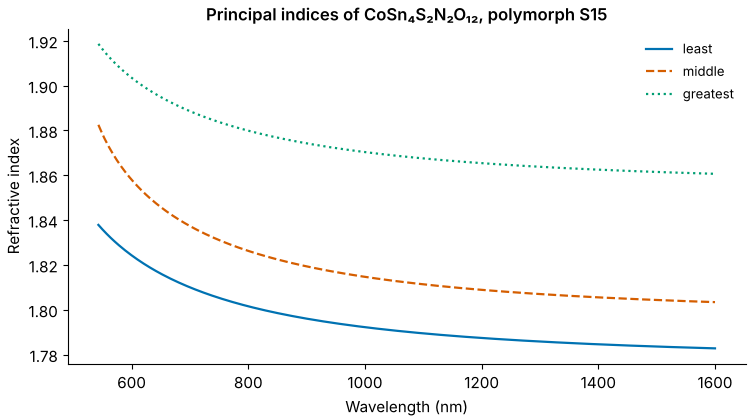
The three principal refractive indices where the crystal doesn't absorb by direct transitions, moved up by 0.82 eV to HSE06's gap. The lattice's part is left out.

Up to 1.79 eV the mean permittivity fits Sellmeier's form n² = 2.4859 + 0.7895 λ²/(λ² − 0.06960), with λ in µm, and misses by 6.7e-05 as a root mean square. From it come the group index, n − λ dn/dλ, and the dispersion of the group velocity, λ³/(2πc²) d²n/dλ². The lattice's part, which turns the dispersion negative in the infrared, is left out.

| Wavelength (nm) | Index | Group index | Dispersion (fs²/mm) |
| --- | --- | --- | --- |
| 1064 | 1.824 | 1.854 | 185 |
| 1550 | 1.816 | 1.830 | 114 |
| 2500 | 1.812 | 1.817 | 67 |

#### As a solar absorber

A film of thickness d with a mirror behind it absorbs the share 1 − exp(−2αd) of each energy in the standard spectrum AM1.5G (ASTM G173, 1000 W/m²), which gives its short-circuit current J. Its dark current is taken as the emission of a perfect absorber with its gap of 1.9492 eV, without spin–orbit coupling, at 300 K: J₀ = 2πq (kT)³ (x² + 2x + 2) exp(−x)/(h³c²) = 2.87e-27 mA/cm², with q the electron's charge and x the gap over kT. So a weak edge lowers the current, and isn't allowed to raise the open-circuit voltage, V = kT ln(J/J₀ + 1)/q. The efficiency is the greatest power on the diode's curve, J × V × the fill factor, over the sunlight's. All the sunlight above the gap would give 15.8 mA/cm² and 23.9%, which is Shockley and Queisser's limit. Defects, reflection and transport are left out.

| Thickness (nm) | J (mA/cm²) | Share of the light above the gap (%) | V (V) | Fill factor | Efficiency (%) |
| --- | --- | --- | --- | --- | --- |
| 50 | 0.68 | 4 | 1.570 | 0.917 | 1.0 |
| 100 | 1.22 | 8 | 1.585 | 0.918 | 1.8 |
| 200 | 2.03 | 13 | 1.598 | 0.918 | 3.0 |
| 500 | 3.35 | 21 | 1.611 | 0.919 | 5.0 |
| 1000 | 4.28 | 27 | 1.618 | 0.919 | 6.4 |
| 2000 | 5.06 | 32 | 1.622 | 0.919 | 7.5 |
| 5000 | 5.95 | 38 | 1.626 | 0.919 | 8.9 |

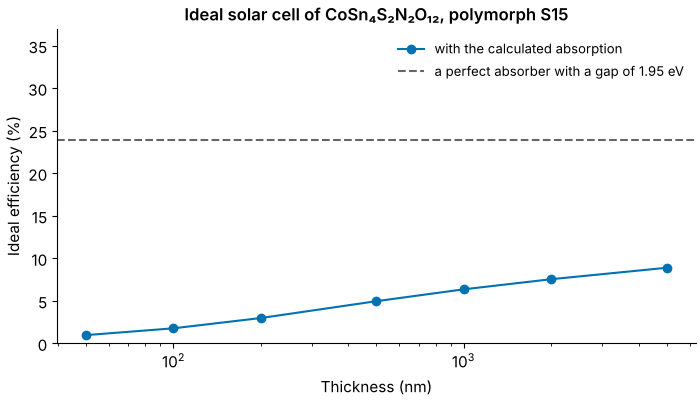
An ideal solar cell's efficiency against the film's thickness, with two passes of the light and a perfect absorber's dark current.

#### Error bars

Each value was found again from the coarser mesh's spectrum, and with the gap raised by its own error bar. Its error bar is the root of the sum of the two changes' squares. That covers the sampling of the Brillouin zone alone, and not along a₃, where both meshes have the same count. The last column has each value with r²SCAN+rVV10+U's own gap, and so shows how much it hangs on the functional. Neither covers excitons, local fields or the lattice's motion.

|  | Finer mesh | Coarser mesh | Gap raised by its error bar | ± | With no shift |
| --- | --- | --- | --- | --- | --- |
| Mean electronic permittivity after the shift | 3.275 | 3.273 | 3.273 | 0.003 | 3.512 |
| Least principal permittivity | 3.158 | 3.155 | 3.156 | 0.004 | 3.380 |
| Greatest principal permittivity | 3.440 | 3.438 | 3.438 | 0.003 | 3.687 |
| Mean index at 589 nm | 1.8646 | 1.8623 | 1.8636 | 0.0025 | – |
| Birefringence at 589 nm without local fields | 0.0794 | 0.0796 | 0.0793 | 0.0002 | – |
| Energy at which absorption first reaches 1 per µm (eV) | 2.574 | 2.717 | 2.583 | 0.143 | 1.777 |
| Absorption 0.5 eV above the least direct gap (1/µm) | 0.03 | 2.42 | 0.03 | 2.38 | 0.02 |
| Absorption 1 eV above the least direct gap (1/µm) | 2.40 | 1.24 | 2.42 | 1.17 | 1.79 |
| Ideal solar efficiency of a 500 nm film (%) | 4.96 | 3.93 | 4.92 | 1.03 | 8.90 |
| Ideal solar efficiency of a 2 µm film (%) | 7.55 | 5.69 | 7.47 | 1.86 | 13.39 |
| Solar limit of a perfect absorber with the same gap (%) | 23.93 | 23.93 | 23.72 | 0.20 | 33.42 |
| Reflectance at 589 nm (%) | 9.11 | 9.08 | 9.10 | 0.04 | 10.30 |

The error bar of HSE06's gaps is the 0.0091 eV between its two meshes, and covers the mesh alone.

#### Limits

The least gap is 0.43 eV under the least direct one, and absorption between the two, which needs a phonon, a turned spin or both, is left out.

HSE06's own direct gap is as low as 2.33 eV at its few points, so the single shift's 2.38 eV is too high.

The shift rests on HSE06. Another hybrid can give another gap, which the error bars don't cover.

Local fields differ between the axes, so they can change the birefringence by far more than its error bar here. A self-consistent response to a field includes them, and this spectrum doesn't.

Gaussians at a few k-points give the absorption just above the edge as separate bumps, and what they spill under the least direct gap is cut from ε₂ but kept in ε₁. So the onset and any thin film's efficiency are rough.

Transitions within an open shell (d–d or f–f), which are weak but can set a crystal's colour, aren't described by independent electrons. Nor are the multiplets and the pull of a hole left in such a shell, so an edge that starts on one is rough.



Further known sources of error: the limited number of empty bands.

## Carrier masses of CoSn4S2N2O12 (S15)

The bands are VASP's, in r²SCAN, with a Hubbard U where the polymorph has one.

The values are those of state S15, which stands for the polymorph.

### The bands

The cell, in Å, is the one relaxed in r²SCAN+rVV10, with 42 atoms. Tensors below are in its Cartesian frame, directions in square brackets are the nearest short multiples of its vectors, within 8°, and k-points are fractions of its reciprocal vectors.

```
    4.6837     0.0001    -0.0020
   -0.0003     6.4156     0.0002
   -1.3045    -3.0751    19.8335
```

The density was found in r²SCAN+U without spin–orbit coupling, in VASP, with plane waves to 500 eV on a 6×4×2 mesh. rVV10, which serves the forces, is left out. U − J is 2.4 eV on Co d, as fixed by matching HSE06's moment in this compound. The moments were started opposed, as in the lowest of the calculated orders that fit this cell, and the cell ended with 0.0 μB. That state is kept at every temperature.

VASP printed these iterations, with the energy, its change and the residuals:

```
       N       E                     dE             d eps       ncg     rms          rms(c)
DAV:   1     0.106750763431E+05    0.10675E+05   -0.63630E+04 37624   0.928E+03
DAV:   2     0.467654385342E+04   -0.59985E+04   -0.49573E+04 25376   0.221E+03
DAV:   3     0.123337215911E+04   -0.34432E+04   -0.32180E+04 32240   0.757E+02
DAV:   4    -0.454819271204E+02   -0.12789E+04   -0.11776E+04 45680   0.697E+02
DAV:   5    -0.457993845738E+03   -0.41251E+03   -0.37547E+03 45888   0.535E+02
DAV:   6    -0.605159597978E+03   -0.14717E+03   -0.13831E+03 46528   0.343E+02    0.749E+01
DAV:   7    -0.496399105037E+03    0.10876E+03   -0.35209E+02 46272   0.308E+02    0.519E+01
DAV:   8    -0.494351708320E+03    0.20474E+01   -0.10157E+02 45680   0.179E+02    0.405E+01
DAV:   9    -0.492956378487E+03    0.13953E+01   -0.56009E+01 46536   0.139E+02    0.209E+01
DAV:  10    -0.495399791063E+03   -0.24434E+01   -0.17794E+01 46592   0.438E+01    0.205E+01
DAV:  11    -0.495673351131E+03   -0.27356E+00   -0.18564E+00 46336   0.184E+01    0.259E+01
DAV:  12    -0.494666880846E+03    0.10065E+01   -0.51503E+00 42464   0.494E+01    0.958E+00
DAV:  13    -0.494811015991E+03   -0.14414E+00   -0.13382E+00 45920   0.912E+00    0.603E+00
DAV:  14    -0.494813622816E+03   -0.26068E-02   -0.81199E-02 46176   0.390E+00    0.587E+00
DAV:  15    -0.494822448141E+03   -0.88253E-02   -0.53163E-02 44872   0.611E+00    0.360E+00
DAV:  16    -0.494815414000E+03    0.70341E-02   -0.46619E-02 45344   0.357E+00    0.287E+00
DAV:  17    -0.494814379947E+03    0.10341E-02   -0.13506E-02 45352   0.195E+00    0.199E+00
DAV:  18    -0.494814952707E+03   -0.57276E-03   -0.54972E-03 45704   0.146E+00    0.128E+00
DAV:  19    -0.494815615298E+03   -0.66259E-03   -0.38638E-03 34448   0.152E+00    0.529E-01
DAV:  20    -0.494816478903E+03   -0.86360E-03   -0.58095E-03 43072   0.127E+00    0.210E-01
DAV:  21    -0.494817288771E+03   -0.80987E-03   -0.17592E-03 33688   0.108E+00    0.170E-01
DAV:  22    -0.494818398378E+03   -0.11096E-02   -0.37246E-03 30416   0.201E+00    0.376E-01
DAV:  23    -0.494819155533E+03   -0.75716E-03   -0.28619E-03 32512   0.120E+00    0.470E-01
DAV:  24    -0.494819320470E+03   -0.16494E-03   -0.12303E-03 36656   0.529E-01    0.263E-01
DAV:  25    -0.494819412963E+03   -0.92493E-04   -0.11649E-04 18000   0.245E-01    0.220E-01
DAV:  26    -0.494819500003E+03   -0.87039E-04   -0.38779E-04 21840   0.394E-01    0.421E-02
DAV:  27    -0.494819612115E+03   -0.11211E-03   -0.31998E-04 19864   0.263E-01    0.572E-02
DAV:  28    -0.494819664541E+03   -0.52426E-04   -0.22394E-04 18344   0.257E-01    0.548E-02
DAV:  29    -0.494819702605E+03   -0.38064E-04   -0.27437E-04 19200   0.172E-01    0.621E-02
DAV:  30    -0.494819727228E+03   -0.24623E-04   -0.20235E-04 18832   0.160E-01    0.592E-02
DAV:  31    -0.494819738856E+03   -0.11628E-04   -0.14974E-04 17360   0.925E-02    0.476E-02
DAV:  32    -0.494819740948E+03   -0.20926E-05   -0.34302E-05 15672   0.173E-01
   1 F= -.49481974E+03 E0= -.49481974E+03  d E =-.105081E-68  mag=    -0.0000
```

Transport needs the bands' slopes within a few kT of each edge, which a uniform mesh smooths over where a valley is narrow. So the levels were found on a 10×6×2 mesh, and its spacing was then halved, up to three times, wherever a band bends sharply near an edge. That gave 125 distinct k-points, 64 of them on the uniform mesh. 8 valence and 4 conduction levels come within 1.2 eV of the edges, and BoltzTraP2 fitted each by a Fourier series that reaches 173 Å in real space. The density, the levels and the fit took 15209 s on 16 CPUs (AMD EPYC).

These are the levels in eV that VASP returned at those k-points, beginning with the nearest to either edge. V1 is the highest valence level and C1 the lowest conduction level.

| k | V3 | V2 | V1 | C1 | C2 | C3 |
| --- | --- | --- | --- | --- | --- | --- |
| (0.5, 0.5, 0) | 2.4846 | 3.0521 | 3.0536 | 5.9221 | 5.9280 | 6.1133 |
| (0.5, 0.5, 0.5) | 2.4846 | 3.0521 | 3.0536 | 5.9220 | 5.9279 | 6.1131 |
| (0, 0, 0) | 2.2214 | 2.5979 | 2.5988 | 4.1763 | 4.1768 | 5.3514 |
| (0, 0, 0.125) | 2.2214 | 2.5979 | 2.5988 | 4.1764 | 4.1769 | 5.3511 |
| (0, 0, 0.25) | 2.2214 | 2.5979 | 2.5987 | 4.1767 | 4.1772 | 5.3503 |
| (0, 0, 0.375) | 2.2214 | 2.5979 | 2.5987 | 4.1769 | 4.1775 | 5.3495 |
| (0, 0, 0.5) | 2.2214 | 2.5979 | 2.5987 | 4.1770 | 4.1776 | 5.3491 |
| (0.025, 0, 0) | 2.2229 | 2.5986 | 2.5995 | 4.1863 | 4.1868 | 5.3556 |
| (0.025, 0, 0.125) | 2.2229 | 2.5986 | 2.5995 | 4.1863 | 4.1869 | 5.3553 |
| (0.025, 0, −0.125) | 2.2229 | 2.5986 | 2.5995 | 4.1864 | 4.1870 | 5.3553 |
| (0.025, 0, 0.25) | 2.2230 | 2.5986 | 2.5995 | 4.1866 | 4.1872 | 5.3546 |
| (0.025, 0, −0.25) | 2.2229 | 2.5986 | 2.5995 | 4.1867 | 4.1873 | 5.3545 |
| (0.025, 0, 0.375) | 2.2230 | 2.5986 | 2.5994 | 4.1869 | 4.1875 | 5.3537 |
| (0.025, 0, −0.375) | 2.2229 | 2.5986 | 2.5994 | 4.1869 | 4.1875 | 5.3537 |
| (0.025, 0, 0.5) | 2.2229 | 2.5986 | 2.5994 | 4.1870 | 4.1876 | 5.3533 |
| (0, 0.042, 0) | 2.2215 | 2.6005 | 2.6014 | 4.1965 | 4.1970 | 5.3634 |
| (0, 0.042, −0.125) | 2.2215 | 2.6005 | 2.6013 | 4.1966 | 4.1971 | 5.3632 |
| (0, 0.042, 0.125) | 2.2215 | 2.6005 | 2.6014 | 4.1967 | 4.1972 | 5.3629 |
| (0, 0.042, −0.25) | 2.2215 | 2.6005 | 2.6013 | 4.1968 | 4.1974 | 5.3625 |
| (0, 0.042, 0.25) | 2.2215 | 2.6005 | 2.6014 | 4.1969 | 4.1974 | 5.3621 |
| (0, 0.042, −0.375) | 2.2215 | 2.6005 | 2.6013 | 4.1971 | 4.1977 | 5.3616 |
| (0, 0.042, 0.375) | 2.2215 | 2.6005 | 2.6013 | 4.1972 | 4.1977 | 5.3613 |
| (0, 0.042, 0.5) | 2.2215 | 2.6005 | 2.6013 | 4.1972 | 4.1978 | 5.3611 |
| (0.4, 0.5, 0) | 2.4453 | 3.0276 | 3.0290 | 5.9206 | 5.9266 | 6.1413 |
| (0.4, 0.5, 0.5) | 2.4453 | 3.0275 | 3.0290 | 5.9206 | 5.9266 | 6.1413 |
| (0.025, 0.042, 0.125) | 2.2229 | 2.6015 | 2.6019 | 4.2063 | 4.2072 | 5.3668 |
| (0.025, 0.042, −0.125) | 2.2229 | 2.6016 | 2.6019 | 4.2063 | 4.2072 | 5.3671 |
| (0.025, −0.042, 0) | 2.2231 | 2.6009 | 2.6024 | 4.2067 | 4.2068 | 5.3679 |
| (0.025, 0.042, 0.375) | 2.2229 | 2.6015 | 2.6018 | 4.2068 | 4.2078 | 5.3652 |
| (0.025, 0.042, −0.375) | 2.2229 | 2.6016 | 2.6018 | 4.2068 | 4.2078 | 5.3655 |
| (0.025, −0.042, 0.25) | 2.2231 | 2.6009 | 2.6023 | 4.2069 | 4.2071 | 5.3670 |
| (0.025, −0.042, −0.25) | 2.2230 | 2.6009 | 2.6024 | 4.2071 | 4.2072 | 5.3665 |
| (0.025, −0.042, 0.5) | 2.2230 | 2.6009 | 2.6023 | 4.2073 | 4.2076 | 5.3656 |
| (0.05, 0, 0) | 2.2274 | 2.6007 | 2.6016 | 4.2159 | 4.2164 | 5.3682 |
| (0.05, 0, 0.25) | 2.2274 | 2.6007 | 2.6016 | 4.2162 | 4.2168 | 5.3672 |
| (0.05, 0, −0.25) | 2.2273 | 2.6007 | 2.6016 | 4.2163 | 4.2169 | 5.3670 |
| (0.05, 0, 0.5) | 2.2274 | 2.6007 | 2.6016 | 4.2166 | 4.2172 | 5.3659 |
| (0.5, 0.333, 0) | 2.4570 | 2.9847 | 2.9860 | 5.8928 | 5.8989 | 6.1582 |
| (0.5, 0.333, 0.5) | 2.4565 | 2.9847 | 2.9860 | 5.8929 | 5.8990 | 6.1578 |
| (0, 0.083, 0) | 2.2216 | 2.6080 | 2.6089 | 4.2564 | 4.2569 | 5.3988 |
| (0, 0.083, −0.25) | 2.2216 | 2.6081 | 2.6089 | 4.2565 | 4.2572 | 5.3982 |
| (0, 0.083, 0.25) | 2.2216 | 2.6079 | 2.6089 | 4.2567 | 4.2572 | 5.3973 |
| (0, 0.083, 0.5) | 2.2216 | 2.6080 | 2.6089 | 4.2569 | 4.2576 | 5.3966 |
| (0.4, −0.333, 0) | 2.4337 | 2.9560 | 2.9703 | 5.8734 | 5.8948 | 6.0932 |
| (0.4, −0.333, 0.5) | 2.4336 | 2.9560 | 2.9703 | 5.8734 | 5.8947 | 6.0932 |
| (0.4, 0.333, 0) | 2.4296 | 2.9577 | 2.9693 | 5.8795 | 5.8883 | 6.0987 |
| (0.4, 0.333, 0.5) | 2.4289 | 2.9577 | 2.9693 | 5.8797 | 5.8884 | 6.0989 |
| (0.3, 0.5, 0) | 2.3582 | 2.9586 | 2.9601 | 5.9105 | 5.9166 | 6.1075 |
| (0.3, 0.5, 0.5) | 2.3582 | 2.9586 | 2.9601 | 5.9105 | 5.9166 | 6.1079 |
| (0.05, 0.083, 0) | 2.2272 | 2.6116 | 2.6127 | 4.2937 | 4.2955 | 5.4137 |
| (0.05, 0.083, −0.25) | 2.2272 | 2.6116 | 2.6128 | 4.2939 | 4.2959 | 5.4130 |
| (0.05, 0.083, 0.25) | 2.2273 | 2.6117 | 2.6127 | 4.2941 | 4.2958 | 5.4124 |
| (0.05, 0.083, 0.5) | 2.2272 | 2.6116 | 2.6128 | 4.2943 | 4.2962 | 5.4116 |
| (0.05, −0.083, 0) | 2.2279 | 2.6104 | 2.6135 | 4.2944 | 4.2951 | 5.4153 |
| (0.05, −0.083, 0.25) | 2.2279 | 2.6105 | 2.6134 | 4.2946 | 4.2952 | 5.4145 |
| (0.05, −0.083, −0.25) | 2.2279 | 2.6104 | 2.6135 | 4.2948 | 4.2956 | 5.4138 |
| (0.05, −0.083, 0.5) | 2.2279 | 2.6105 | 2.6134 | 4.2951 | 4.2958 | 5.4130 |
| (0.3, −0.333, 0) | 2.3756 | 2.8922 | 2.9108 | 5.7885 | 5.8078 | 5.9376 |
| (0.3, −0.333, 0.5) | 2.3756 | 2.8922 | 2.9108 | 5.7885 | 5.8077 | 5.9378 |
| (0.3, 0.333, 0) | 2.3686 | 2.8942 | 2.9101 | 5.7928 | 5.8016 | 5.9416 |
| (0.3, 0.333, 0.5) | 2.3681 | 2.8942 | 2.9101 | 5.7931 | 5.8018 | 5.9411 |
| (0.1, 0, 0) | 2.2451 | 2.6092 | 2.6101 | 4.3293 | 4.3299 | 5.4167 |
| (0.1, 0, 0.25) | 2.2452 | 2.6092 | 2.6101 | 4.3295 | 4.3301 | 5.4159 |
| (0.1, 0, −0.25) | 2.2451 | 2.6092 | 2.6101 | 4.3298 | 4.3304 | 5.4155 |
| (0.1, 0, 0.5) | 2.2451 | 2.6092 | 2.6101 | 4.3300 | 4.3307 | 5.4146 |
| (0.2, 0.5, 0) | 2.2929 | 2.8628 | 2.8642 | 5.8853 | 5.8913 | 6.0406 |
| (0.2, 0.5, 0.5) | 2.2929 | 2.8628 | 2.8642 | 5.8853 | 5.8912 | 6.0409 |
| (0.1, 0.083, 0) | 2.2446 | 2.6213 | 2.6244 | 4.4027 | 4.4047 | 5.4592 |
| (0.1, 0.083, 0.25) | 2.2446 | 2.6213 | 2.6244 | 4.4030 | 4.4050 | 5.4581 |
| (0.1, 0.083, −0.25) | 2.2446 | 2.6212 | 2.6245 | 4.4031 | 4.4052 | 5.4585 |
| (0.1, 0.083, 0.5) | 2.2445 | 2.6212 | 2.6245 | 4.4033 | 4.4055 | 5.4574 |
| (0.1, −0.083, 0) | 2.2461 | 2.6198 | 2.6250 | 4.4036 | 4.4045 | 5.4613 |
| (0.1, −0.083, 0.25) | 2.2462 | 2.6199 | 2.6250 | 4.4038 | 4.4046 | 5.4608 |
| (0.5, 0.167, 0) | 2.4877 | 2.8245 | 2.8257 | 5.8233 | 5.8299 | 6.0313 |
| (0.5, 0.167, 0.5) | 2.4876 | 2.8245 | 2.8257 | 5.8233 | 5.8299 | 6.0312 |
| (0.1, −0.083, −0.25) | 2.2460 | 2.6198 | 2.6250 | 4.4041 | 4.4050 | 5.4599 |
| (0.1, −0.083, 0.5) | 2.2461 | 2.6199 | 2.6250 | 4.4042 | 4.4051 | 5.4594 |
| (0.2, −0.333, 0) | 2.3042 | 2.8100 | 2.8226 | 5.5351 | 5.5496 | 5.8859 |
| (0.2, −0.333, 0.5) | 2.3042 | 2.8100 | 2.8226 | 5.5352 | 5.5496 | 5.8859 |
| (0.2, 0.333, 0) | 2.2971 | 2.8121 | 2.8220 | 5.5361 | 5.5466 | 5.8917 |
| (0.2, 0.333, 0.5) | 2.2968 | 2.8121 | 2.8220 | 5.5364 | 5.5467 | 5.8917 |
| (0.4, −0.167, 0) | 2.4632 | 2.8002 | 2.8186 | 5.7170 | 5.7620 | 5.9578 |
| (0.4, −0.167, 0.5) | 2.4631 | 2.8002 | 2.8186 | 5.7169 | 5.7619 | 5.9575 |
| (0.4, 0.167, 0) | 2.4594 | 2.8018 | 2.8178 | 5.7218 | 5.7557 | 5.9606 |
| (0.4, 0.167, 0.5) | 2.4592 | 2.8018 | 2.8178 | 5.7219 | 5.7559 | 5.9608 |
| (0.3, −0.167, 0) | 2.3962 | 2.7543 | 2.7778 | 5.3815 | 5.4074 | 5.8534 |
| (0.3, −0.167, 0.5) | 2.3960 | 2.7543 | 2.7778 | 5.3814 | 5.4073 | 5.8535 |
| (0.3, 0.167, 0) | 2.3900 | 2.7562 | 2.7773 | 5.3829 | 5.4046 | 5.8569 |
| (0.3, 0.167, 0.5) | 2.3897 | 2.7562 | 2.7773 | 5.3831 | 5.4048 | 5.8569 |
| (0.1, 0.5, 0) | 2.2416 | 2.7742 | 2.7757 | 5.8552 | 5.8605 | 5.9975 |
| (0.1, 0.5, 0.5) | 2.2415 | 2.7742 | 2.7756 | 5.8550 | 5.8605 | 5.9974 |
| (0, 0.167, 0) | 2.2219 | 2.6350 | 2.6362 | 4.4829 | 4.4833 | 5.5331 |
| (0, 0.167, 0.5) | 2.2218 | 2.6351 | 2.6361 | 4.4832 | 4.4839 | 5.5314 |
| (0.1, −0.333, 0) | 2.2460 | 2.7356 | 2.7402 | 5.3110 | 5.3143 | 5.8732 |
| (0.1, −0.333, 0.5) | 2.2460 | 2.7356 | 2.7402 | 5.3109 | 5.3144 | 5.8732 |
| (0.1, 0.333, 0) | 2.2416 | 2.7375 | 2.7394 | 5.3113 | 5.3129 | 5.8713 |
| (0.1, 0.333, 0.5) | 2.2413 | 2.7374 | 2.7394 | 5.3118 | 5.3128 | 5.8712 |
| (0, 0.5, 0) | 2.2221 | 2.7371 | 2.7385 | 5.8417 | 5.8467 | 5.9844 |
| (0, 0.5, 0.5) | 2.2221 | 2.7371 | 2.7385 | 5.8415 | 5.8468 | 5.9838 |
| (0.15, 0, 0) | 2.2742 | 2.6230 | 2.6241 | 4.5027 | 4.5033 | 5.4918 |
| (0.15, 0, 0.25) | 2.2741 | 2.6231 | 2.6241 | 4.5028 | 4.5035 | 5.4911 |
| (0.15, 0, −0.25) | 2.2741 | 2.6231 | 2.6241 | 4.5032 | 4.5039 | 5.4908 |
| (0.15, 0, 0.5) | 2.2740 | 2.6231 | 2.6241 | 4.5033 | 4.5040 | 5.4901 |
| (0.5, 0, 0.5) | 2.5013 | 2.7251 | 2.7264 | 5.7676 | 5.7743 | 5.9498 |
| (0.5, 0, 0) | 2.5013 | 2.7250 | 2.7263 | 5.7675 | 5.7743 | 5.9498 |
| (0.2, −0.167, 0) | 2.3131 | 2.6992 | 2.7155 | 4.9547 | 4.9619 | 5.7211 |
| (0.2, −0.167, 0.5) | 2.3130 | 2.6992 | 2.7155 | 4.9549 | 4.9620 | 5.7205 |
| (0.2, 0.167, 0) | 2.3073 | 2.7013 | 2.7152 | 4.9549 | 4.9602 | 5.7175 |
| (0.2, 0.167, 0.5) | 2.3071 | 2.7013 | 2.7152 | 4.9554 | 4.9605 | 5.7167 |
| (0.4, 0, 0) | 2.4731 | 2.7138 | 2.7151 | 5.6176 | 5.6219 | 5.9198 |
| (0.4, 0, 0.5) | 2.4730 | 2.7138 | 2.7151 | 5.6177 | 5.6219 | 5.9195 |
| (0, 0.333, 0) | 2.2223 | 2.7046 | 2.7060 | 5.2260 | 5.2265 | 5.8637 |
| (0, 0.333, 0.5) | 2.2222 | 2.7047 | 2.7060 | 5.2259 | 5.2271 | 5.8640 |
| (0.3, 0, 0) | 2.4003 | 2.6824 | 2.6836 | 5.2040 | 5.2057 | 5.7963 |
| (0.3, 0, 0.5) | 2.4002 | 2.6824 | 2.6836 | 5.2042 | 5.2058 | 5.7961 |
| (0.1, −0.167, 0) | 2.2471 | 2.6523 | 2.6596 | 4.6148 | 4.6156 | 5.5846 |
| (0.1, −0.167, 0.5) | 2.2470 | 2.6524 | 2.6595 | 4.6151 | 4.6159 | 5.5832 |
| (0.1, 0.167, 0) | 2.2440 | 2.6542 | 2.6591 | 4.6136 | 4.6156 | 5.5814 |
| (0.1, 0.167, 0.5) | 2.2439 | 2.6541 | 2.6591 | 4.6140 | 4.6163 | 5.5801 |
| (0.15, 0.083, 0.25) | 2.2730 | 2.6368 | 2.6424 | 4.5711 | 4.5718 | 5.5301 |
| (0.15, 0.083, −0.25) | 2.2730 | 2.6368 | 2.6425 | 4.5712 | 4.5721 | 5.5303 |
| (0.15, −0.083, 0) | 2.2753 | 2.6352 | 2.6430 | 4.5714 | 4.5720 | 5.5336 |
| (0.15, −0.083, 0.5) | 2.2753 | 2.6352 | 2.6430 | 4.5719 | 4.5725 | 5.5321 |
| (0.2, 0, 0) | 2.3123 | 2.6413 | 2.6425 | 4.7184 | 4.7192 | 5.5863 |
| (0.2, 0, 0.5) | 2.3122 | 2.6413 | 2.6425 | 4.7189 | 4.7198 | 5.5852 |

BoltzTraP2 returned 3.0535 eV for the valence band's top and 4.1763 eV for the conduction band's bottom. Their difference is a gap of 1.123 eV, against 0.644 eV in the run that relaxed the cell, which had rVV10 and other settings, and no Hubbard term. The gap is left as it is, with no hybrid's correction.

A series can swing between its points, so 40 further k-points beside the edges were calculated and kept out of the fit:

| k | V1 calculated | V1 fitted | C1 calculated | C1 fitted |
| --- | --- | --- | --- | --- |
| (−0.004, 0.005, −0.035) | 2.5988 | 2.5989 | 4.1769 | 4.1769 |
| (0.011, −0.026, −0.026) | 2.6000 | 2.6001 | 4.1864 | 4.1864 |
| (−0.028, −0.016, 0.096) | 2.6000 | 2.6000 | 4.1921 | 4.1921 |
| (0.023, −0.068, 0.176) | 2.6066 | 2.6066 | 4.2385 | 4.2385 |
| (−0.004, 0.005, 0.465) | 2.5988 | 2.5988 | 4.1776 | 4.1776 |
| (0.011, −0.026, 0.474) | 2.6000 | 2.5999 | 4.1871 | 4.1871 |
| (−0.028, −0.016, −0.404) | 2.5999 | 2.5999 | 4.1927 | 4.1927 |
| (0.023, −0.068, −0.323) | 2.6067 | 2.6067 | 4.2390 | 4.2389 |
| (−0.004, 0.171, −0.035) | 2.6382 | 2.6383 | 4.5002 | 4.4996 |
| (0.011, 0.14, −0.026) | 2.6262 | 2.6262 | 4.3994 | 4.4004 |
| (−0.028, 0.15, 0.096) | 2.6322 | 2.6322 | 4.4403 | 4.4405 |
| (0.023, 0.099, 0.176) | 2.6132 | 2.6131 | 4.2951 | 4.2954 |
| (0.096, 0.005, −0.035) | 2.6091 | 2.6091 | 4.3172 | 4.3172 |
| (0.111, −0.026, −0.026) | 2.6150 | 2.6149 | 4.3715 | 4.3714 |
| (0.072, −0.016, 0.096) | 2.6053 | 2.6053 | 4.2599 | 4.2598 |
| (0.123, −0.068, 0.176) | 2.6275 | 2.6275 | 4.4502 | 4.4502 |
| (0.096, 0.005, 0.465) | 2.6091 | 2.6091 | 4.3178 | 4.3178 |
| (0.111, −0.026, 0.474) | 2.6149 | 2.6149 | 4.3721 | 4.3720 |
| (0.072, −0.016, −0.404) | 2.6053 | 2.6053 | 4.2606 | 4.2605 |
| (0.123, −0.068, −0.323) | 2.6275 | 2.6275 | 4.4507 | 4.4507 |
| (0.396, −0.495, −0.035) | 3.0270 | 3.0270 | 5.9203 | 5.9204 |
| (0.411, 0.474, −0.026) | 3.0320 | 3.0321 | 5.9208 | 5.9205 |
| (0.372, 0.484, 0.096) | 3.0123 | 3.0123 | 5.9189 | 5.9204 |
| (0.423, 0.432, 0.176) | 3.0282 | 3.0283 | 5.9173 | 5.9171 |
| (0.396, −0.495, 0.465) | 3.0270 | 3.0270 | 5.9202 | 5.9204 |
| (0.411, 0.474, 0.474) | 3.0320 | 3.0320 | 5.9208 | 5.9205 |
| (0.372, 0.484, −0.404) | 3.0123 | 3.0122 | 5.9189 | 5.9204 |
| (0.423, 0.432, −0.323) | 3.0282 | 3.0282 | 5.9174 | 5.9171 |
| (0.496, 0.338, −0.035) | 2.9893 | 2.9894 | 5.8948 | 5.8946 |
| (−0.489, 0.307, −0.026) | 2.9652 | 2.9651 | 5.8823 | 5.8834 |
| (0.472, 0.317, 0.096) | 2.9723 | 2.9722 | 5.8893 | 5.8899 |
| (−0.477, 0.265, 0.176) | 2.9269 | 2.9268 | 5.8628 | 5.8650 |
| (0.496, −0.495, −0.035) | 3.0535 | 3.0535 | 5.9220 | 5.9220 |
| (−0.489, 0.474, −0.026) | 3.0516 | 3.0517 | 5.9211 | 5.9208 |
| (0.472, 0.484, 0.096) | 3.0507 | 3.0508 | 5.9219 | 5.9213 |
| (−0.477, 0.432, 0.176) | 3.0413 | 3.0413 | 5.9159 | 5.9149 |
| (0.496, −0.495, 0.465) | 3.0535 | 3.0535 | 5.9220 | 5.9219 |
| (−0.489, 0.474, 0.474) | 3.0517 | 3.0517 | 5.9212 | 5.9208 |
| (0.472, 0.484, −0.404) | 3.0507 | 3.0508 | 5.9219 | 5.9212 |
| (−0.477, 0.432, −0.323) | 3.0413 | 3.0413 | 5.9159 | 5.9149 |

Over all the bands, weighted by how near each level is to its edge, the root mean square miss is 0.2 meV. The series doesn't overshoot the calculated edges.

### Valleys and band edges

A valley is a minimum of a band's distance from the gap. Minima with a barrier of under 15 meV between them count as one valley, which is placed at a point of symmetry if it holds one, and its depth is that of its lowest point. These lie within 0.3 eV of their edge. Copies are those that symmetry makes, less any that are joined in that way, and more copies or bands hold more carriers at the same energy. Each band here holds one electron to a cell, since the two spins are counted apart.

| Carriers | k | Depth (eV) | Copies | Bands |
| --- | --- | --- | --- | --- |
| holes | (0.5, 0.5, 0.5) | 0.000 | 1 | 1 |
| holes | (0.5, 0.5, 0) | 0.001 | 1 | 1 |
| electrons | (0, 0, 0) | 0.000 | 1 | 2 |

The highest valence band is 0.45 eV wide among the calculated points, and the lowest conduction band 1.75 eV.

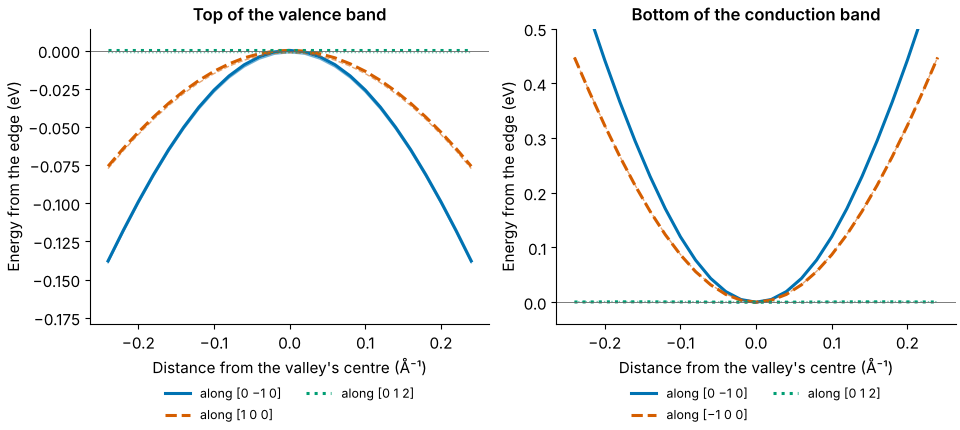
The interpolated bands of CoSn4S2N2O12 (S15) near each edge, in r²SCAN+U, along the three principal axes of that side's conductivity. Thick lines are the band at the edge, and thin ones any of the next three that come into view. The two panels have their own scales.

The band at the holes' edge, in eV from that edge, through k = (0.5, 0.5, 0.5):

| Distance (Å⁻¹) | Along [0 −1 0] | Along [1 0 0] | Along [0 1 2] |
| --- | --- | --- | --- |
| −0.24 | −0.1378 | −0.0758 | 0.0001 |
| −0.22 | −0.1179 | −0.0642 | 0.0001 |
| −0.20 | −0.0990 | −0.0535 | 0.0001 |
| −0.18 | −0.0813 | −0.0436 | 0.0001 |
| −0.16 | −0.0649 | −0.0346 | 0.0001 |
| −0.14 | −0.0502 | −0.0266 | 0.0001 |
| −0.12 | −0.0371 | −0.0196 | 0.0001 |
| −0.10 | −0.0259 | −0.0136 | 0.0001 |
| −0.08 | −0.0166 | −0.0087 | 0.0001 |
| −0.06 | −0.0093 | −0.0048 | 0.0001 |
| −0.04 | −0.0041 | −0.0021 | 0.0001 |
| −0.02 | −0.0009 | −0.0004 | 0.0001 |
| 0.00 | 0.0001 | 0.0001 | 0.0001 |
| 0.02 | −0.0009 | −0.0004 | 0.0001 |
| 0.04 | −0.0041 | −0.0021 | 0.0001 |
| 0.06 | −0.0093 | −0.0048 | 0.0001 |
| 0.08 | −0.0166 | −0.0087 | 0.0001 |
| 0.10 | −0.0259 | −0.0136 | 0.0001 |
| 0.12 | −0.0371 | −0.0196 | 0.0001 |
| 0.14 | −0.0502 | −0.0266 | 0.0001 |
| 0.16 | −0.0649 | −0.0346 | 0.0001 |
| 0.18 | −0.0813 | −0.0436 | 0.0001 |
| 0.20 | −0.0990 | −0.0535 | 0.0001 |
| 0.22 | −0.1179 | −0.0642 | 0.0001 |
| 0.24 | −0.1378 | −0.0758 | 0.0001 |

Its rise is its mean move away from the gap at ±0.04 Å⁻¹, and a parabola has m/mₑ = 3.81 eV Å² × k² over that rise. These masses are the fitted series' at this one point, and the next section's average over all the warm carriers.

| Along | Rise (meV) | Mass (mₑ) |
| --- | --- | --- |
| [0 −1 0] | 4.20 | 1.5 |
| [1 0 0] | 2.20 | 2.8 |
| [0 1 2] | 0.00 | flat |

The band at the electrons' edge, in eV from that edge, through k = (0, 0, 0):

| Distance (Å⁻¹) | Along [0 −1 0] | Along [−1 0 0] | Along [0 1 2] |
| --- | --- | --- | --- |
| −0.24 | 0.6118 | 0.4473 | 0.0004 |
| −0.22 | 0.5243 | 0.3835 | 0.0005 |
| −0.20 | 0.4425 | 0.3229 | 0.0006 |
| −0.18 | 0.3661 | 0.2661 | 0.0007 |
| −0.16 | 0.2951 | 0.2137 | 0.0007 |
| −0.14 | 0.2298 | 0.1660 | 0.0007 |
| −0.12 | 0.1710 | 0.1235 | 0.0006 |
| −0.10 | 0.1197 | 0.0868 | 0.0005 |
| −0.08 | 0.0770 | 0.0560 | 0.0004 |
| −0.06 | 0.0435 | 0.0318 | 0.0002 |
| −0.04 | 0.0194 | 0.0142 | 0.0001 |
| −0.02 | 0.0049 | 0.0036 | 0.0000 |
| 0.00 | 0.0000 | 0.0000 | 0.0000 |
| 0.02 | 0.0049 | 0.0036 | 0.0000 |
| 0.04 | 0.0194 | 0.0142 | 0.0001 |
| 0.06 | 0.0435 | 0.0318 | 0.0002 |
| 0.08 | 0.0770 | 0.0560 | 0.0004 |
| 0.10 | 0.1197 | 0.0868 | 0.0005 |
| 0.12 | 0.1710 | 0.1235 | 0.0006 |
| 0.14 | 0.2298 | 0.1660 | 0.0007 |
| 0.16 | 0.2951 | 0.2137 | 0.0007 |
| 0.18 | 0.3661 | 0.2661 | 0.0007 |
| 0.20 | 0.4425 | 0.3229 | 0.0006 |
| 0.22 | 0.5243 | 0.3835 | 0.0005 |
| 0.24 | 0.6118 | 0.4473 | 0.0004 |

Its rises and masses are found in the same way.

| Along | Rise (meV) | Mass (mₑ) |
| --- | --- | --- |
| [0 −1 0] | 19.40 | 0.31 |
| [−1 0 0] | 14.20 | 0.43 |
| [0 1 2] | 0.10 | flat |

### Effective masses

The mass that counts for conduction averages over every valley and band that the carriers occupy. With one time τ between collisions, σ = ne²τ/m, so the calculated σ/τ and n give the tensor 1/m without any knowledge of τ.

For holes at 300 K, BoltzTraP2 returned these densities and conductivities, with σ/τ in 10¹⁶ S/(m s):

| Fermi level into the band (eV) | Holes per cm³ | xx | xy | xz | yy | yz | zz |
| --- | --- | --- | --- | --- | --- | --- | --- |
| −0.240 | 1.03×10¹⁶ | 0.0098 | 0.0000 | 0.0000 | 0.0186 | 0.0000 | 0.0000 |
| −0.220 | 2.22×10¹⁶ | 0.0212 | 0.0000 | 0.0000 | 0.0404 | 0.0000 | 0.0000 |
| −0.200 | 4.82×10¹⁶ | 0.0458 | 0.0000 | 0.0000 | 0.0875 | 0.0000 | 0.0000 |
| −0.180 | 1.04×10¹⁷ | 0.0993 | 0.0000 | 0.0000 | 0.1896 | 0.0000 | 0.0000 |
| −0.160 | 2.26×10¹⁷ | 0.2152 | −0.0001 | −0.0001 | 0.4107 | 0.0000 | 0.0000 |
| −0.140 | 4.90×10¹⁷ | 0.4660 | −0.0002 | −0.0002 | 0.8891 | 0.0000 | 0.0000 |
| −0.120 | 1.06×10¹⁸ | 1.0075 | −0.0004 | −0.0004 | 1.9223 | 0.0001 | 0.0000 |
| −0.100 | 2.28×10¹⁸ | 2.1717 | −0.0009 | −0.0009 | 4.1437 | 0.0001 | 0.0000 |
| −0.080 | 4.89×10¹⁸ | 4.6519 | −0.0022 | −0.0020 | 8.8760 | 0.0003 | 0.0000 |
| −0.060 | 1.04×10¹⁹ | 9.8344 | −0.0057 | −0.0042 | 18.7652 | 0.0006 | 0.0000 |
| −0.040 | 2.14×10¹⁹ | 20.2574 | −0.0161 | −0.0087 | 38.6561 | 0.0012 | 0.0000 |
| −0.020 | 4.21×10¹⁹ | 39.8035 | −0.0459 | −0.0170 | 75.9664 | 0.0024 | 0.0000 |
| 0.000 | 7.74×10¹⁹ | 72.6097 | −0.1191 | −0.0311 | 138.6230 | 0.0044 | 0.0001 |

Between those rows, the 1.0×10¹⁷ holes per cm³ of a net doping of 10¹⁷ have this σ/τ, in the same unit:

```
    0.095183    -0.000034    -0.000041
   -0.000034     0.181610     0.000006
   -0.000041     0.000006     0.000000
```

Dividing by ne²/mₑ = 0.2818, also in that unit, gives 1/m in 1/mₑ:

```
    0.33777    -0.00012    -0.00014
   -0.00012     0.64448     0.00002
   -0.00014     0.00002     0.00000
```

Its principal masses are 1.6 along [0 1 0], 3.0 along [1 0 0] and over 30 along [0 1 2]. The conductivity mass of grains side by side is their harmonic mean, 3.05 mₑ. The Fermi level lies 0.181 eV from the edge, inside the gap, where one parabolic band of free electrons would hold 2.27×10¹⁶ per cm³. The density-of-states mass is therefore (1.00×10¹⁷/2.27×10¹⁶)^(2/3) = 2.68 mₑ.

With four different tenths of the k-points left out of the fit, though never the two at the edges, the conductivity mass is 3.053, 3.051, 3.054 and 3.054. Its largest change, 0.0037 mₑ, is taken as the error from the sampling.

For electrons at 300 K, BoltzTraP2 returned these densities and conductivities, with σ/τ in 10¹⁶ S/(m s):

| Fermi level into the band (eV) | Electrons per cm³ | xx | xy | xz | yy | yz | zz |
| --- | --- | --- | --- | --- | --- | --- | --- |
| −0.193 | 1.13×10¹⁶ | 0.0724 | −0.0001 | 0.0000 | 0.1002 | 0.0000 | 0.0000 |
| −0.173 | 2.46×10¹⁶ | 0.1570 | −0.0001 | −0.0001 | 0.2170 | 0.0000 | 0.0000 |
| −0.153 | 5.32×10¹⁶ | 0.3400 | −0.0003 | −0.0001 | 0.4701 | 0.0000 | 0.0000 |
| −0.133 | 1.15×10¹⁷ | 0.7358 | −0.0007 | −0.0003 | 1.0175 | 0.0000 | 0.0000 |
| −0.113 | 2.49×10¹⁷ | 1.5896 | −0.0015 | −0.0007 | 2.1982 | 0.0001 | 0.0001 |
| −0.093 | 5.36×10¹⁷ | 3.4209 | −0.0032 | −0.0015 | 4.7309 | 0.0001 | 0.0002 |
| −0.073 | 1.14×10¹⁸ | 7.3028 | −0.0069 | −0.0032 | 10.0999 | 0.0003 | 0.0005 |
| −0.053 | 2.40×10¹⁸ | 15.3326 | −0.0144 | −0.0067 | 21.2087 | 0.0007 | 0.0010 |
| −0.033 | 4.89×10¹⁸ | 31.1760 | −0.0291 | −0.0137 | 43.1377 | 0.0014 | 0.0019 |
| −0.013 | 9.42×10¹⁸ | 59.9576 | −0.0556 | −0.0263 | 83.0140 | 0.0026 | 0.0032 |
| +0.007 | 1.67×10¹⁹ | 106.2280 | −0.0968 | −0.0463 | 147.2410 | 0.0046 | 0.0049 |
| +0.027 | 2.70×10¹⁹ | 170.6240 | −0.1502 | −0.0741 | 236.9200 | 0.0075 | 0.0064 |
| +0.047 | 3.97×10¹⁹ | 249.1690 | −0.2105 | −0.1080 | 346.8330 | 0.0109 | 0.0076 |
| +0.067 | 5.40×10¹⁹ | 336.2720 | −0.2813 | −0.1454 | 469.4410 | 0.0149 | 0.0084 |
| +0.087 | 6.92×10¹⁹ | 427.4960 | −0.3660 | −0.1846 | 598.6100 | 0.0191 | 0.0091 |
| +0.107 | 8.50×10¹⁹ | 520.1680 | −0.4503 | −0.2244 | 730.4920 | 0.0235 | 0.0099 |

Between those rows, the 1.0×10¹⁷ electrons per cm³ of a net doping of 10¹⁷ have this σ/τ, in the same unit:

```
    0.6388    -0.0006    -0.0003
   -0.0006     0.8834     0.0000
   -0.0003     0.0000     0.0000
```

Dividing by ne²/mₑ = 0.2818, also in that unit, gives 1/m in 1/mₑ:

```
    2.267    -0.002    -0.001
   -0.002     3.135     0.000
   -0.001     0.000     0.000
```

Its principal masses are 0.32 along [0 1 0], 0.44 along [1 0 0] and over 30 along [0 1 2]. The conductivity mass of grains side by side is their harmonic mean, 0.555 mₑ. The Fermi level lies 0.136 eV from the edge, inside the gap, where one parabolic band of free electrons would hold 1.28×10¹⁷ per cm³. The density-of-states mass is therefore (1.00×10¹⁷/1.28×10¹⁷)^(2/3) = 0.850 mₑ.

With four different tenths of the k-points left out of the fit, though never the two at the edges, the conductivity mass is 0.5557, 0.5555, 0.5554 and 0.5553. Its largest change, 3.7×10⁻⁴ mₑ, is taken as the error from the sampling. BoltzTraP2's four fits and sums, for both carriers, took 19 s on 4 CPUs (AMD EPYC).

Hotter carriers reach further from the edge, where a band is no longer a parabola and other valleys begin:

| Carriers | T (K) | Lightest | Middle | Heaviest | Conductivity mass | Density-of-states mass |
| --- | --- | --- | --- | --- | --- | --- |
| holes | 300 | 1.55 | 2.96 | over 30 | 3.05 | 2.68 |
| holes | 600 | 1.74 | 3.34 | over 30 | 3.43 | 2.22 |
| holes | 900 | 2.05 | 3.97 | over 30 | 4.06 | 2.03 |
| electrons | 300 | 0.319 | 0.441 | over 30 | 0.555 | 0.850 |
| electrons | 600 | 0.326 | 0.454 | over 30 | 0.569 | 0.686 |
| electrons | 900 | 0.333 | 0.468 | over 30 | 0.584 | 0.606 |

### The undoped crystal

A band holds carriers as N = 2(m kT/2πħ²)^(3/2) levels at its edge would, with m the density-of-states mass above. Heat then excites nᵢ = √(N_c N_v) exp(−E_g/2kT) of each kind. The gap is 1.123 eV, as these bands have it, and is kept at its value for atoms at rest.

| T (K) | N_c (per cm³) | N_v (per cm³) | E_g/2kT | nᵢ (per cm³) | Fermi level above the valence top (eV) |
| --- | --- | --- | --- | --- | --- |
| 300 | 1.97×10¹⁹ | 1.10×10²⁰ | 21.72 | 1.73×10¹⁰ | 0.584 |
| 600 | 4.03×10¹⁹ | 2.35×10²⁰ | 10.86 | 1.87×10¹⁵ | 0.607 |
| 900 | 6.16×10¹⁹ | 3.78×10²⁰ | 7.24 | 1.10×10¹⁷ | 0.632 |

### The Hall effect

With one kind of carrier alone, a Hall measurement gives n/r in place of the carriers' density n. With one time between collisions, the factor r is 1 for a single parabolic band, and departs from it where bands are warped or where light and heavy carriers conduct together. The sums were taken on a mesh of 105×77×25. For each carrier, S is the sum of v²(−∂f/∂E) along an axis, in 1/mₑ, and A is that of the slopes times the band's curvature in the plane of two axes, in 1/mₑ². For a field along axis 3, r₃ = A₁₂/(S₁S₂), and likewise for the others. None is given where the carriers would have to move along an axis with a mass over 3, since they would hop. A time that changes with energy would raise r. The fit and these sums took 10 s on 16 CPUs (AMD EPYC).

For electrons, axes 1, 2 and 3 lie along [0 −1 0], [−1 0 0] and [0 1 2].

| T (K) | Per cm³ | S₁ | S₂ | S₃ | A₂₃ | A₁₃ | A₁₂ | r₃ |
| --- | --- | --- | --- | --- | --- | --- | --- | --- |
| 300 | 10¹⁷ | 3.134 | 2.267 | 1.504×10⁻⁴ | 3.405×10⁻⁴ | 4.686×10⁻⁴ | 7.108 | 1.00 |
| 300 | 10¹⁹ | 3.126 | 2.258 | 1.191×10⁻⁴ | 2.678×10⁻⁴ | 3.665×10⁻⁴ | 7.063 | 1.00 |
| 300 | 10²⁰ | 3.031 | 2.153 | 3.785×10⁻⁵ | 7.914×10⁻⁵ | 2.561×10⁻⁵ | 6.530 | 1.00 |
| 600 | 10¹⁷ | 3.071 | 2.201 | 7.874×10⁻⁵ | 1.740×10⁻⁴ | 2.019×10⁻⁴ | 6.770 | 1.00 |
| 600 | 10¹⁹ | 3.063 | 2.193 | 7.089×10⁻⁵ | 1.558×10⁻⁴ | 1.720×10⁻⁴ | 6.729 | 1.00 |
| 600 | 10²⁰ | 2.971 | 2.106 | 4.026×10⁻⁵ | 8.559×10⁻⁵ | 2.026×10⁻⁵ | 6.270 | 1.00 |
| 900 | 10¹⁷ | 3.001 | 2.137 | 5.775×10⁻⁵ | 1.258×10⁻⁴ | 1.133×10⁻⁴ | 6.434 | 1.00 |
| 900 | 10¹⁹ | 2.993 | 2.129 | 5.454×10⁻⁵ | 1.183×10⁻⁴ | 9.982×10⁻⁵ | 6.394 | 1.00 |
| 900 | 10²⁰ | 2.903 | 2.051 | 3.905×10⁻⁵ | 8.306×10⁻⁵ | 2.900×10⁻⁵ | 5.979 | 1.00 |

### Limits

A mass's error bar is its largest change when a tenth of the k-points is left out of the fit. That covers the sampling alone, and not the functional or the model. Along [0 1 2] the electrons' mass is over 3, so their motion that way would be by hopping, and band transport's values along it aren't to be believed. Any open shell's filling is the one in which the run settled, and wasn't compared with others. No Boltzmann mobility is given. Moments that heat has disordered would scatter the carriers and change their bands, which this calculation leaves out. Whether the crystal can be doped is a question for its defects.
